# Simulated properties of K8MnZn2Co2Cu2PtF24, polymorph S400

The nominal charges in K8MnZn2Co2Cu2PtF24 are K +1, Mn +2, Zn +2, Co +2, Cu +2, Pt +2 and F -1. A structure search gave the polymorphs and their orderings their names. “The learned potential” is the interatomic potential of that search. Our DFT code, like VASP, is a plane-wave DFT code. r²SCAN+EpsX is a hybrid whose share of exact exchange is set by the crystal's calculated ε∞. These logs supplement a report on the compound, whose other calculations supply the inputs that aren't derived here.

S1278, an ordered state of polymorph S400, as relaxed in r²SCAN+rVV10 with no U, in fractional coordinates:
Cm; a 16.174, b 8.247, c 9.089, α 90.0, β 116.5, γ 90.0
K 4b 0.618 0.251 0.501
K 4b 0.988 0.747 0.000
K 4b 0.869 0.745 0.500
K 4b 0.748 0.750 0.998
Mn 2a 0.555 0.500 0.751
Zn 2a 0.555 0.000 0.743
Zn 2a 0.928 0.500 0.250
Co 2a 0.806 0.500 0.748
Co 2a 0.679 0.500 0.249
Cu 2a 0.934 0.000 0.250
Cu 2a 0.808 0.000 0.757
Pt 2a 0.684 0.000 0.253
F 2a 0.738 0.500 0.491
F 4b 0.806 0.263 0.748
F 2a 0.682 0.500 0.753
F 2a 0.618 0.500 0.004
F 4b 0.680 0.261 0.248
F 2a 0.551 0.500 0.248
F 2a 0.994 0.000 0.503
F 4b 0.556 0.247 0.749
F 2a 0.930 0.000 0.756
F 2a 0.866 0.000 0.994
F 4b 0.931 0.744 0.250
F 2a 0.817 0.000 0.250
F 2a 0.752 0.000 0.520
F 2a 0.682 0.000 0.747
F 2a 0.616 0.000 0.987
F 2a 0.553 0.000 0.257
F 2a 0.992 0.500 0.500
F 2a 0.930 0.500 0.745
F 2a 0.870 0.500 0.003
F 2a 0.805 0.500 0.250
K has 12 F at 2.80–2.96 Å; Mn has 6 F at 2.02–2.09 Å; Zn has 6 F at 1.98–2.04 Å; Co has 6 F at 1.95–2.09 Å; Cu has 6 F at 1.90–2.17 Å; Pt has 6 F at 2.14–2.17 Å.
By those neighbours, the K polyhedra share corners and faces with one another and form a three-dimensional network; no two Mn share an anion; the Zn polyhedra share corners with one another and form isolated groups; the Co polyhedra share corners with one another and form isolated groups; the Cu polyhedra share corners with one another and form isolated groups; no two Pt share an anion. All the bonds between cations and anions together form a three-dimensional network.

A calculation below may use another cell or other axes, or relax the structure again.

## Magnetism of K8MnZn2Co2Cu2PtF24, polymorph S400

These runs look for the magnetic ground state. They fix a Hubbard U, try several fillings of the open shells, and go on to compare spin orders where there are any to compare.

Starting structure, polymorph S400 (state S1278), as r²SCAN+rVV10 relaxed it
atoms  volume (Å³ an atom)
40     13.564

Our DFT code, linear response in r²SCAN+U, polymorph S400, in a first state, with U in = Co 4.0 eV, Cu 4.0 eV, Mn 4.0 eV, Pt 4.0 eV, cell repeated 1×1×1
Crystal: 40 atoms, lattice volume = 542.551 Å³
Mn (atom 32 and its equivalents): n₀ = 5.1921, χ₀ = -0.0324 eV⁻¹, χ = -0.0301 eV⁻¹, U = 2.381 eV
Co (atom 33 and its equivalents): n₀ = 7.1823, χ₀ = -0.0376 eV⁻¹, χ = -0.0328 eV⁻¹, U = 3.847 eV
Co (atom 34 and its equivalents): n₀ = 7.1781, χ₀ = -0.0356 eV⁻¹, χ = -0.0313 eV⁻¹, U = 3.824 eV
Cu (atom 35 and its equivalents): n₀ = 9.1138, χ₀ = -0.0425 eV⁻¹, χ = -0.0407 eV⁻¹, U = 1.023 eV
Cu (atom 36 and its equivalents): n₀ = 9.1262, χ₀ = -0.0473 eV⁻¹, χ = -0.0444 eV⁻¹, U = 1.339 eV
Pt (atom 39 and its equivalents): n₀ = 8.3180, χ₀ = -0.0631 eV⁻¹, χ = -0.0584 eV⁻¹, U = 1.284 eV

Mean energy of the shell's filled levels (eV), polymorph S400, and the U at which r²SCAN+U meets HSE06: U in + (HSE06 − at U in) / (at U in + 1 − at U in)
element  measured from                      HSE06  at U in  at U in + 1  U (eV)
Cu       the mean of the filled F p levels  0.216  -0.965   -1.563       2.03

Our DFT code, linear response in r²SCAN+U, polymorph S400, in the lowest state of an earlier search, with U in = Co 3.84 eV, Cu 2.03 eV, Mn 2.38 eV, Pt 1.28 eV, cell repeated 1×1×1
Crystal: 40 atoms, lattice volume = 542.551 Å³
Mn (atom 32 and its equivalents): n₀ = 5.2124, χ₀ = -0.0397 eV⁻¹, χ = -0.0353 eV⁻¹, U = 3.057 eV
Co (atom 33 and its equivalents): n₀ = 7.1774, χ₀ = -0.0372 eV⁻¹, χ = -0.0326 eV⁻¹, U = 3.788 eV
Co (atom 34 and its equivalents): n₀ = 7.1672, χ₀ = -0.0362 eV⁻¹, χ = -0.0317 eV⁻¹, U = 3.890 eV
Cu (atom 35 and its equivalents): n₀ = 9.1346, χ₀ = -0.0588 eV⁻¹, χ = -0.0522 eV⁻¹, U = 2.052 eV
Cu (atom 36 and its equivalents): n₀ = 9.1524, χ₀ = -0.0610 eV⁻¹, χ = -0.0545 eV⁻¹, U = 1.911 eV
Pt (atom 39 and its equivalents): n₀ = 8.3684, χ₀ = -0.0776 eV⁻¹, χ = -0.0695 eV⁻¹, U = 1.487 eV

Our DFT code, linear response in r²SCAN+U, polymorph S400, in the lowest state of an earlier search, with U in = Co 3.84 eV, Cu 1.98 eV, Mn 3.06 eV, Pt 1.49 eV, cell repeated 1×1×1
Crystal: 40 atoms, lattice volume = 542.551 Å³
Mn (atom 32 and its equivalents): n₀ = 5.2036, χ₀ = -0.0355 eV⁻¹, χ = -0.0326 eV⁻¹, U = 2.524 eV
Co (atom 33 and its equivalents): n₀ = 7.1775, χ₀ = -0.0371 eV⁻¹, χ = -0.0326 eV⁻¹, U = 3.785 eV
Co (atom 34 and its equivalents): n₀ = 7.1672, χ₀ = -0.0361 eV⁻¹, χ = -0.0316 eV⁻¹, U = 3.887 eV
Cu (atom 35 and its equivalents): n₀ = 9.1351, χ₀ = -0.0555 eV⁻¹, χ = -0.0507 eV⁻¹, U = 1.633 eV
Cu (atom 36 and its equivalents): n₀ = 9.1532, χ₀ = -0.0609 eV⁻¹, χ = -0.0544 eV⁻¹, U = 1.875 eV
Pt (atom 39 and its equivalents): n₀ = 8.3647, χ₀ = -0.0765 eV⁻¹, χ = -0.0687 eV⁻¹, U = 1.471 eV

Our DFT code, linear response in r²SCAN+U, polymorph S400, in the lowest state of the search below, with U in = Co 3.84 eV, Cu 1.75 eV, Mn 2.52 eV, Pt 1.47 eV, cell repeated 1×1×1
Crystal: 40 atoms, lattice volume = 542.551 Å³
Mn (atom 32 and its equivalents): n₀ = 5.2105, χ₀ = -0.0388 eV⁻¹, χ = -0.0349 eV⁻¹, U = 2.819 eV
Co (atom 33 and its equivalents): n₀ = 7.1775, χ₀ = -0.0372 eV⁻¹, χ = -0.0326 eV⁻¹, U = 3.789 eV
Co (atom 34 and its equivalents): n₀ = 7.1672, χ₀ = -0.0362 eV⁻¹, χ = -0.0317 eV⁻¹, U = 3.898 eV
Cu (atom 35 and its equivalents): n₀ = 9.1373, χ₀ = -0.0598 eV⁻¹, χ = -0.0536 eV⁻¹, U = 1.844 eV
Cu (atom 36 and its equivalents): n₀ = 9.1566, χ₀ = -0.0635 eV⁻¹, χ = -0.0563 eV⁻¹, U = 1.959 eV
Pt (atom 39 and its equivalents): n₀ = 8.3651, χ₀ = -0.0767 eV⁻¹, χ = -0.0688 eV⁻¹, U = 1.477 eV

U by element, polymorph S400. The U used comes from the state before the last search, as the mean over that element's sites, and the last column is how far it moves when recalculated in that search's lowest state.
This polymorph's U lies far from those of the other polymorphs and may be wrong, which would also change the cells relaxed with it and their couplings
element  U used (eV)  from             change (eV)
Co       3.84         linear response  0.0
Cu       1.75         linear response  0.15
Mn       2.52         linear response  0.3
Pt       1.47         linear response  0.01

Occupation-matrix control in r²SCAN+U, polymorph S400, Mn with 5 electrons: 5 of 5 starts converged (the shell has 1 high-spin filling), and the lowest 5 are listed. Heights are counted from the state that the search began with, which lies below them all
start                        above lowest (eV an ion)  gap (eV)  moments (μB)
↑ z2 xz yz xy, ↓ yz          0.4104                    0.30      Mn +4.17 Co +2.61,+2.63 Cu +0.82,+0.81 Pt +1.33
↑ z2 xz yz x2-y2 xy, ↓ none  0.4106                    0.30      Mn +4.17 Co +2.61,+2.63 Cu +0.82,+0.81 Pt +1.33
↑ z2 xz yz xy, ↓ xz          0.4108                    0.30      Mn +4.17 Co +2.61,+2.63 Cu +0.82,+0.81 Pt +1.33
↑ xz yz xy, ↓ xz yz          3.5142                    0.03      Mn +1.02 Co +2.61,+2.63 Cu +0.75,+0.75 Pt +1.33
↑ xz yz xy, ↓ yz xy          3.5656                    0.04      Mn +1.03 Co +2.61,+2.63 Cu +0.75,+0.74 Pt +1.33

Occupation-matrix control in r²SCAN+U, polymorph S400, Co with 7 electrons: 12 of 12 starts converged (the shell has 10 high-spin fillings), and the lowest 10 are listed. Heights are counted from the state that the search began with, which lies below them all
start                            above lowest (eV an ion)  gap (eV)  moments (μB)
↑ z2 xz yz x2-y2 xy, ↓ x2-y2 xy  0.1070                    0.23      Mn +4.17 Co +2.61,+2.63 Cu +0.82,+0.81 Pt +1.33
↑ z2 xz yz x2-y2 xy, ↓ yz xy     0.2434                    0.14      Mn +4.17 Co +2.61,+2.63 Cu +0.82,+0.81 Pt +1.33
↑ z2 xz yz x2-y2 xy, ↓ xz yz     0.2848                    0.32      Mn +4.17 Co +2.61,+2.63 Cu +0.82,+0.81 Pt +1.33
↑ z2 xz yz x2-y2 xy, ↓ xz xy     0.2899                    0.13      Mn +4.16 Co +2.61,+2.63 Cu +0.82,+0.81 Pt +1.33
↑ z2 xz yz x2-y2 xy, ↓ xz x2-y2  0.8259                    0.23      Mn +4.17 Co +2.61,+2.67 Cu +0.79,+0.80 Pt +1.30
↑ z2 xz yz x2-y2 xy, ↓ z2 xz     0.8259                    0.23      Mn +4.17 Co +2.61,+2.67 Cu +0.79,+0.80 Pt +1.30
↑ z2 xz yz x2-y2 xy, ↓ z2 xy     0.8814                    0.42      Mn +4.17 Co +2.64,+2.67 Cu +0.77,+0.78 Pt +1.32
↑ z2 xz yz x2-y2 xy, ↓ z2 yz     0.9117                    0.28      Mn +4.16 Co +2.61,+2.67 Cu +0.78,+0.80 Pt +1.32
↑ z2 xz yz x2-y2 xy, ↓ yz x2-y2  0.9118                    0.28      Mn +4.16 Co +2.61,+2.67 Cu +0.78,+0.80 Pt +1.32
↑ xz yz x2-y2 xy, ↓ xz yz xy     0.9331                    0.39      Mn +4.16 Co +0.89,+0.92 Cu +0.82,+0.80 Pt +1.32

Occupation-matrix control in r²SCAN+U, polymorph S400, Cu with 9 electrons: 5 of 5 starts converged (the shell has 5 high-spin fillings), and the lowest 5 are listed
start                                  above lowest (eV an ion)  gap (eV)  moments (μB)
↑ z2 xz yz x2-y2 xy, ↓ z2 yz x2-y2 xy  0.0000                    0.73      Mn +4.13 Co +2.61,+2.62 Cu -0.73,-0.72 Pt +1.25
↑ z2 xz yz x2-y2 xy, ↓ z2 xz yz x2-y2  0.0909                    0.79      Mn +4.13 Co +2.61,+2.62 Cu -0.73,-0.72 Pt +1.26
↑ z2 xz yz x2-y2 xy, ↓ z2 xz x2-y2 xy  0.1774                    0.49      Mn +4.15 Co +2.61,+2.62 Cu -0.70,+0.81 Pt +1.29
↑ z2 xz yz x2-y2 xy, ↓ z2 xz yz xy     0.5338                    0.00      Mn +4.15 Co +2.61,+2.62 Cu +0.71,+0.79 Pt +1.26
↑ z2 xz yz x2-y2 xy, ↓ xz yz x2-y2 xy  0.5814                    0.00      Mn +4.13 Co +2.61,+2.62 Cu +0.81,+0.74 Pt +1.29

Occupation-matrix control in r²SCAN+U, polymorph S400, Pt with 8 electrons: 12 of 12 starts converged (the shell has 10 high-spin fillings), and the lowest 10 are listed. Heights are counted from the state that the search began with, which lies below them all
start                               above lowest (eV an ion)  gap (eV)  moments (μB)
↑ z2 xz yz x2-y2 xy, ↓ z2 yz x2-y2  0.0315                    0.58      Mn +4.17 Co +2.61,+2.60 Cu +0.76,+0.76 Pt -1.22
↑ z2 xz yz x2-y2 xy, ↓ z2 xz x2-y2  0.0315                    0.58      Mn +4.17 Co +2.61,+2.60 Cu +0.76,+0.76 Pt -1.22
↑ z2 xz yz x2-y2 xy, ↓ z2 x2-y2 xy  0.0315                    0.58      Mn +4.17 Co +2.61,+2.60 Cu +0.76,+0.76 Pt -1.22
↑ z2 xz yz xy, ↓ z2 xz yz xy        0.0315                    0.58      Mn +4.17 Co +2.61,+2.60 Cu +0.76,+0.76 Pt -1.22
↑ xz yz x2-y2 xy, ↓ xz yz x2-y2 xy  0.0315                    0.58      Mn +4.17 Co +2.61,+2.60 Cu +0.76,+0.76 Pt -1.22
↑ z2 xz yz x2-y2 xy, ↓ xz yz xy     0.4106                    0.30      Mn +4.17 Co +2.61,+2.63 Cu +0.82,+0.81 Pt +1.33
↑ z2 xz yz x2-y2 xy, ↓ xz yz x2-y2  0.4106                    0.30      Mn +4.17 Co +2.61,+2.63 Cu +0.82,+0.81 Pt +1.33
↑ z2 xz yz x2-y2 xy, ↓ yz x2-y2 xy  0.4106                    0.30      Mn +4.17 Co +2.61,+2.63 Cu +0.82,+0.81 Pt +1.33
↑ z2 xz yz x2-y2 xy, ↓ xz x2-y2 xy  0.4106                    0.30      Mn +4.17 Co +2.61,+2.63 Cu +0.82,+0.81 Pt +1.33
↑ z2 xz yz x2-y2 xy, ↓ z2 xz yz     0.6508                    0.33      Mn +4.17 Co +2.61,+2.62 Cu +0.79,+0.73 Pt +0.10

U-ramping in r²SCAN+U, polymorph S400
share of U  E (eV)        gap (eV)
0           -78423.66575  0.116
0.1         -78423.42274  0.187
0.2         -78423.18707  0.244
0.4         -78422.7352   0.367
0.6         -78422.30688  0.497
0.8         -78421.89882  0.637
1           -78421.51021  0.785

The routes to the ground state at that U, polymorph S400. Each is named for its start, which the run is free to leave. The fillings tried have the nominal charge's count of electrons, or one within an electron of it. Where none of them beat the state that the search began with, an element's lowest filling is that state's
route                          E (eV)        gap (eV)  moments (μB)
lowest of all                  -78421.69241  0.729     Mn +4.13 Co +2.61,+2.62 Cu -0.73,-0.72 Pt +1.25
each element's lowest filling  -78421.09959  0.304     Mn +4.17 Co +2.61,+2.63 Cu +0.82,+0.81 Pt +1.33
Our code's search              -78421.54498  0.858     Mn +4.13 Co -2.60,+2.61 Cu -0.73,-0.72 Pt +1.26
U-ramping                      -78421.51021  0.785     Mn +4.13 Co +2.61,+2.62 Cu -0.73,-0.72 Pt +1.26

Unlike fillings after relaxation of the cell and atoms in r²SCAN+U+D4, polymorph S400. The spin orders are calculated on filling 2
state      atoms  volume (Å³ an atom)  space group  E (eV)        gap (eV)  moments (μB)
filling 1  40     13.794               P1           -78423.45163  0.906     Mn +4.22 Co +2.64,+2.65 Cu +0.82,+0.80 Pt +1.34
filling 2  40     13.792               P1           -78423.47321  0.909     Mn +4.22 Co +2.64,+2.65 Cu +0.82,+0.80 Pt +1.35
filling 3  40     13.822               P1           -78423.15227  0.6       Mn +4.22 Co +2.66,+2.63 Cu +0.73,+0.80 Pt +0.07

The same in HSE06+D4, polymorph S400
state      E (eV)        gap (eV)  moments (μB)
filling 2  -78297.20378  2.36      Mn +4.23 Co +2.64,+2.65 Cu +0.84,+0.84 Pt +1.36
filling 1  -78297.20171  2.363     Mn +4.22 Co +2.63,+2.64 Cu +0.84,+0.84 Pt +1.36
filling 3  -78296.90813  1.882     Mn +4.22 Co +2.66,+2.63 Cu +0.80,+0.84 Pt +0.03

The primitive cell to which the supercells and wavevectors below refer, and its spins, polymorph S400
a =   0.0097  -8.2032  -0.0142  (Å; length 8.203)
b =  -8.2031   4.1110   0.0075  (Å; length 9.176)
c =   4.1165  -0.0188  -8.2036  (Å; length 9.179)
element  fractional position   moment (μB)
Mn       0.9436 0.8847 0.2430  +4.22
Co       0.6905 0.3867 0.2517  +2.64
Co       0.8188 0.6372 0.7472  +2.65
Cu       0.0649 0.1303 0.7512  +0.82
Cu       0.1946 0.3888 0.2473  +0.80
Pt       0.3168 0.6351 0.7485  +1.34

Collinear spin orders in r²SCAN+U, polymorph S400: the lowest 14 of 34, each against parallel spins in its own supercell (rows of the matrix on the primitive cell)
supercell    spins         above parallel (meV a primitive cell)  gap (eV)
100/011/002  uduuuddudddu  -332.887                               1.40
100/020/001  uduuuddudddu  -331.522                               1.29
100/011/002  uuuuuddddddu  -306.030                               1.43
100/010/001  uudddu        -305.881                               1.16
100/010/001  uddddu        -300.769                               1.35
100/011/002  uudddudduuud  -286.528                               1.36
100/010/001  uduuud        -281.828                               1.30
100/010/001  ududdu        -274.706                               1.26
100/010/001  uuuddu        -259.569                               1.16
100/010/001  udduud        -256.633                               1.38
100/010/001  uuuuud        -247.034                               1.22
100/010/001  uuduud        -242.097                               1.26
100/011/002  uuduuddduddu  -229.558                               1.31
100/010/001  uududu        -227.027                               1.02

The order that is called the lowest from here on, polymorph S400
uduuuddudddu in 100/011/002

Heisenberg fit, E = −Σ J s·s′ over pairs of unit spins within 7.0 Å, polymorph S400: 34 orders, rms energy 213.423 meV, rms miss of an order that is left out 14.758 meV
pair   distance (Å)  pairs a cell  J (meV)         error (meV)
Co–Co  4.06–4.07     1             -3.192          2.403
Co–Co  5.85–5.85     1             not determined
Co–Cu  4.03–4.13     3             -5.981          0.922
Co–Cu  5.75–5.86     8             -0.481          0.376
Co–Mn  4.07–4.12     2             -6.874          1.435
Co–Mn  5.76–5.83     3             -0.970          0.886
Co–Pt  4.09–4.11     2             -14.411         1.119
Co–Pt  5.76–5.81     3             -0.412          0.747
Cu–Cu  4.07–4.07     1             -0.257          2.382
Cu–Cu  5.89–5.89     1             not determined
Cu–Mn  4.12–4.17     2             -8.155          1.328
Cu–Mn  5.71–5.79     3             -0.179          0.811
Cu–Pt  4.11–4.15     2             -43.328         1.302
Cu–Pt  5.76–5.77     3             -1.426          0.807
Mn–Pt  5.75–5.81     3             -0.222          0.718

Our DFT code, HSE06, polymorph S400, the lowest order, run in supercell 100/011/002
Crystal: 80 atoms, lattice volume = 1103.382 Å³
Magnetization: 0.0000 μB (369.0000 up, 369.0000 down)
Absolute magnetization: 29.3952 μB (∫|ρ↑−ρ↓|, with the PAW one-centre terms)
E sigma→0 (E₀):  -156586.660530 eV

Our DFT code, HSE06, polymorph S400, a rival (uuuuuddddddu in 100/011/002), run in supercell 100/011/002
Crystal: 80 atoms, lattice volume = 1103.382 Å³
Magnetization: 0.0000 μB (369.0000 up, 369.0000 down)
Absolute magnetization: 29.5751 μB (∫|ρ↑−ρ↓|, with the PAW one-centre terms)
E sigma→0 (E₀):  -156586.598042 eV

That rival above the lowest order, polymorph S400. It is the closest among the orders that fit one supercell with the lowest, kept their moments before the hybrid and differ from it in the fitted pairs' alignments. The hybrid's difference is rounded to a hundredth of a meV
functional  meV a primitive cell
r²SCAN+U    26.857
HSE06       31.240
other orders that lie below that rival in r²SCAN+U and weren't run in HSE06: 1, the nearest within 1.364 meV of the lowest

Classical Monte Carlo on the fitted couplings, without anisotropy, polymorph S400. Those that aren't determined keep the damped fit's own values. The order parameter m is the root of the spins' share in their strongest wavevector, and the other columns are the largest cell's. χ is from the net moment's mean square with nothing subtracted, so in a cell with a net moment it grows with the cell
T (K)  m, 384 spins  m, 1296 spins  m, 4800 spins  C (k_B a spin)  χ (μB/T a spin)  net moment / saturation  wavevector
17.8   0.877         0.865          0.865          1.09            0.00824          0.005                    0 0.5 0.5
22     0.842         0.839          0.832          0.94            0.00756          0.005                    0 0.5 0.5
29.2   0.779         0.780          0.771          1.03            0.00754          0.006                    0 0.5 0.5
38.8   0.717         0.691          0.682          1.19            0.00768          0.007                    0 0.5 0.5
50     0.566         0.537          0.544          1.38            0.00817          0.009                    0 0.5 0.5
63.6   0.396         0.293          0.190          1.29            0.00983          0.011                    0 0.5 0.375
78.6   0.310         0.199          0.114          1.07            0.00763          0.011                    0 0.4 0.625
104    0.262         0.158          0.091          0.96            0.00654          0.011                    0 0.5 0.375
138    0.243         0.145          0.080          0.66            0.00566          0.012                    0 0.5 0.375

Peaks in that Monte Carlo, polymorph S400
spins  peak of m's variance (K)  maximum of smoothed C (K)  its height (k_B a spin)
384    56.12                     59.2                       1.34
1296   54.69                     44.6                       1.32
4800   58.74                     59.2                       1.57
peak of m's variance for 8 sets of couplings drawn from the fit's errors, each cooled through half as many temperatures, 384 spins (K): 83.32, 94.9, 78.12, 72.9, 44.26, 11.69, 40.11, 54.7
their standard deviation (K): 27.42
m at the lowest temperature (2 K), from the smallest cell to the largest: 0.985, 0.985, 0.985
the largest cell's strongest wavevector at the 31 temperatures below the peak: 0 0.5 0.5 at 31
its highest m there: 0.985

The lowest order after its own relaxation in r²SCAN+U+D4, polymorph S400. A supercell has its own k-mesh, so this energy doesn't compare with the primitive cell's
state         atoms  volume (Å³ an atom)  space group  E (eV)         gap (eV)  moments (μB)
lowest order  80     13.774               P1           -156847.75673  1.408     Mn +4.18,-4.18 Co -2.63,+2.62,+2.63,-2.62 Cu +0.74,+0.74,-0.74,-0.74 Pt -1.26,+1.26



Our DFT code, the lowest of the runs with spin–orbit coupling, polymorph S400. Fully relativistic potentials give this energy a zero of its own.
r²SCAN+U gives a shell that isn't half full too little orbital moment, in an f shell by several times, so its orbital and total moments here are unreliable
Magnetization: |M| = 0.0017 μB,  M = (+0.0000, +0.0017, +0.0000) μB
E sigma→0 (E₀):  -156760.593268 eV
--- Hubbard shell moments (per corrected site; Tr N in electrons; μ in μ_B) ---
  shell 0 (Mn): Tr N=5.1829  μ_S=(-3.2884, +0.2707, -3.3921)  μ_L=(-0.0001, -0.0000, +0.0000)  μ=(-3.2885, +0.2706, -3.3921)
  shell 1 (Co): Tr N=7.1750  μ_S=(+1.9468, -0.1603, +2.0081)  μ_L=(+0.0647, -0.0057, +0.0662)  μ=(+2.0115, -0.1660, +2.0743)
  shell 2 (Co): Tr N=7.1745  μ_S=(-1.9342, +0.1594, -1.9954)  μ_L=(-0.0604, +0.0081, -0.0681)  μ=(-1.9947, +0.1675, -2.0635)
  shell 3 (Cu): Tr N=9.2146  μ_S=(-0.4956, +0.0408, -0.5127)  μ_L=(-0.0062, +0.0054, -0.0466)  μ=(-0.5018, +0.0462, -0.5593)
  shell 4 (Cu): Tr N=9.2128  μ_S=(-0.4992, +0.0410, -0.5143)  μ_L=(-0.0341, +0.0063, -0.0176)  μ=(-0.5333, +0.0473, -0.5319)
  (the other shells' lines are left out)

Our DFT code, high-frequency dielectric tensor by linear response in HSE06, polymorph S400, and the hybrid's share of exact exchange
  2.287   -0.002   -0.001
 -0.002    2.282    0.003
 -0.001    0.003    2.284
3 / trace = 3 / 6.853 = 0.438

On the structure relaxed in r2SCAN+EpsX+D4, polymorph S400 (80 atoms, P1, 13.401 Å³ an atom). The gaps are between the points of a coarse k-mesh, and so are upper limits
method and order                E (eV)         gap (eV)  net moment (μB)  moments (μB)
r2SCAN+EpsX+D4, lowest order    -156776.90234  7.813     0.0              Mn +4.27,-4.27 Co -2.69,+2.67,+2.69,-2.67 Cu +0.88,+0.88,-0.88,-0.88 Pt -1.39,+1.39
r2SCAN+EpsX+D4, parallel spins  -156776.4998   7.135     30.0             Mn +4.28,+4.28 Co +2.69,+2.69,+2.69,+2.69 Cu +0.89,+0.89,+0.89,+0.89 Pt +1.41,+1.41
HSE06+D4, lowest order          -156594.74708  2.971     0.0              Mn +4.19,-4.19 Co -2.62,+2.59,+2.62,-2.59 Cu +0.80,+0.80,-0.80,-0.80 Pt -1.29,+1.29

The lowest order's own cell after that relaxation, and its moments over 0.3 μB, polymorph S400
a =   0.0021  -8.2256  -0.0005  (Å; length 8.226)
b =  -4.0155   4.1133  -8.0823  (Å; length 9.918)
c =  12.1093   4.1090  -8.0824  (Å; length 15.128)
element  fractional position   moment (μB)
Mn       0.6250 0.5704 0.6801  +4.27
Co       0.6243 0.3183 0.9319  -2.69
Co       0.8742 0.6945 0.0541  +2.67
Cu       0.3761 0.4426 0.3106  +0.88
Cu       0.1209 0.3141 0.9284  +0.88
Pt       0.3731 0.6891 0.0574  -1.39
Mn       0.1250 0.0704 0.1801  -4.27
Co       0.1243 0.8183 0.4319  +2.69
Co       0.3742 0.1945 0.5541  -2.67
Cu       0.8761 0.9426 0.8106  -0.88
Cu       0.6209 0.8141 0.4284  -0.88
Pt       0.8731 0.1891 0.5574  +1.39

### Limits

An order is the lowest only among the collinear ones that were tried, and on the one state of the open shells that they started from. Any temperature is for classical spins with fitted couplings. For an open f shell that isn't half filled, those leave out the shell's large anisotropy, and the temperature is no prediction.

## Powder patterns and thermal motion of polymorph S400

DFT here is VASP in r²SCAN+rVV10.

The phonons here are calculated in the learned interatomic potential that was used for the structure search.

A powder pattern is how a laboratory would recognise the phase. The lines' places follow from the cell by Bragg's law, λ = 2d sin θ, and their strengths from the structure factor F = Σ f·exp(−2π² g·U·g)·exp(2πi g·r), summed over the atoms. Here g is the reciprocal vector of length 1/d, r an atom's place, U its tensor of mean square displacements, and f its scattering strength. For X-rays f starts at the atomic number and falls with sin θ/λ, and for neutrons it's a fixed length, which doesn't grow with the atomic number. Both come from standard tables for neutral, natural atoms. The wavelength is set to λ = 1.5406 Å (copper Kα₁) throughout.

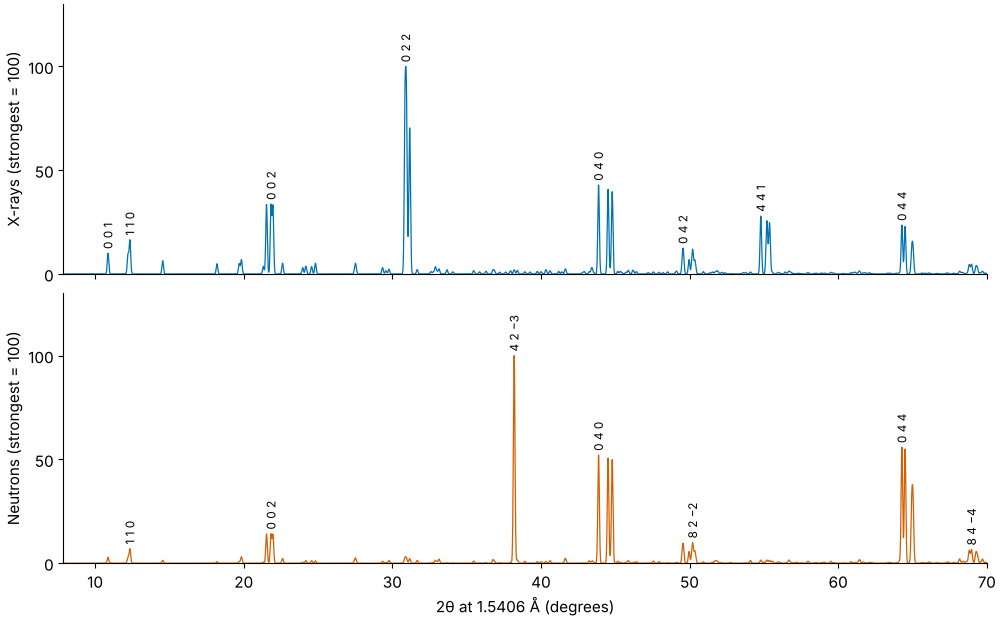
The calculated powder pattern of S400, for X-rays (top) and neutrons (bottom). Lines are given a full width of 0.12°, and some strong peaks are labelled, in the conventional cell of S400, by the reflection that adds the most at their top.

### Polymorph S400

DFT's static cell, in Cm, has a = 16.174, b = 8.247 and c = 9.089 Å, with α = 90.0°, β = 116.5° and γ = 90.0°. No thermal expansion could be calculated for it, so that cell is used, and a warm sample's lines would shift.

Its harmonic phonons in the learned potential aren't all real as interpolated, so no thermal factors are applied, and the lines at high angles are too strong.

#### The strongest X-ray line, worked through

For 0 2 2, d = 2.8958 Å, so 2θ = 30.85° and sin θ/λ = 0.1727 per Å. Each element's sum is over its atoms in the calculated cell of 40, and holds their phases.

| Element | f (electrons) | Sum, real part | Imaginary part |
| --- | --- | --- | --- |
| F | 7.18 | 7.897 | −0.159 |
| K | 14.56 | −7.994 | 0.022 |
| Mn | 19.95 | −1.000 | −0.015 |
| Co | 22.06 | −2.000 | 0.037 |
| Cu | 24.53 | −1.996 | −0.082 |
| Zn | 25.27 | −1.997 | 0.086 |
| Pt | 68.51 | −0.999 | −0.039 |

Adding f times each sum gives |F| = 291.6 electrons. The line's strength is |F|² times the number of equivalent reflections, 4, times the Lorentz and polarisation factor (1 + cos²2θ)/(sin²θ·cos θ) = 25.5. Neutrons have the same form without the factor 1 + cos²2θ.

#### Lines

From 2θ = 3.1° to 70°, 111 distinct reflections reach 1% of the strongest for X-rays or for neutrons. Reflections that overlap are listed apart.

| h k l | d (Å) | 2θ (°) | Equivalents | X-ray F (electrons) | X-ray strength (strongest = 100) | Neutron F (fm) | Neutron strength (strongest = 100) |
| --- | --- | --- | --- | --- | --- | --- | --- |
| 0 0 1 | 8.1348 | 10.87 | 2 | 50.4 | 12.9 | 12.3 | 5.1 |
| 2 0 −1 | 7.2451 | 12.21 | 2 | 38.8 | 6.1 | 9.9 | 2.6 |
| 2 0 0 | 7.2382 | 12.22 | 2 | 38.7 | 6.0 | 9.9 | 2.6 |
| 1 1 0 | 7.1660 | 12.34 | 4 | 51.3 | 20.7 | 15.4 | 12.4 |
| 1 1 −1 | 6.0845 | 14.55 | 4 | 38.2 | 8.2 | 8.1 | 2.5 |
| 1 1 1 | 4.8703 | 18.20 | 4 | 42.3 | 6.4 | 7.3 | 1.3 |
| 2 0 −2 | 4.5066 | 19.68 | 2 | 46.5 | 3.3 | 8.3 | 0.7 |
| 2 0 1 | 4.5017 | 19.71 | 2 | 46.7 | 3.3 | 8.1 | 0.7 |
| 3 1 −1 | 4.4704 | 19.84 | 4 | 54.4 | 8.8 | 16.5 | 5.6 |
| 3 1 0 | 4.1649 | 21.32 | 4 | 42.9 | 4.7 | 7.0 | 0.9 |
| 0 2 0 | 4.1237 | 21.53 | 2 | 185.2 | 43.1 | 53.8 | 25.4 |
| 0 0 2 | 4.0674 | 21.83 | 2 | 184.5 | 41.5 | 53.7 | 24.6 |
| 4 0 −1 | 4.0434 | 21.96 | 2 | 184.7 | 41.1 | 53.8 | 24.4 |
| 1 1 −2 | 3.9292 | 22.61 | 4 | 54.3 | 6.7 | 16.2 | 4.2 |
| 3 1 −2 | 3.7100 | 23.97 | 4 | 44.0 | 3.9 | 7.7 | 0.8 |
| 0 2 1 | 3.6781 | 24.18 | 4 | 49.7 | 4.9 | 12.6 | 2.2 |
| 4 0 −2 | 3.6225 | 24.55 | 2 | 49.9 | 2.4 | 12.8 | 1.1 |
| 4 0 0 | 3.6191 | 24.58 | 2 | 49.5 | 2.3 | 12.8 | 1.1 |
| 2 2 −1 | 3.5838 | 24.82 | 4 | 42.8 | 3.4 | 8.4 | 0.9 |
| 2 2 0 | 3.5830 | 24.83 | 4 | 41.8 | 3.3 | 8.8 | 1.0 |
| 1 1 2 | 3.2433 | 27.48 | 4 | 47.1 | 3.3 | 15.7 | 2.7 |
| 3 1 1 | 3.2363 | 27.54 | 4 | 55.1 | 4.6 | 16.2 | 2.9 |
| 2 2 −2 | 3.0423 | 29.33 | 4 | 38.3 | 1.9 | 9.7 | 0.9 |
| 2 2 1 | 3.0407 | 29.35 | 4 | 39.5 | 2.0 | 9.1 | 0.8 |
| 2 0 −3 | 3.0200 | 29.56 | 2 | 39.9 | 1.0 | 8.2 | 0.3 |
| 2 0 2 | 3.0175 | 29.58 | 2 | 39.5 | 1.0 | 8.3 | 0.3 |
| 5 1 −1 | 2.9983 | 29.77 | 4 | 48.2 | 2.9 | 15.8 | 2.4 |
| 5 1 −2 | 2.9025 | 30.78 | 4 | 35.6 | 1.5 | 6.8 | 0.4 |
| 0 2 2 | 2.8958 | 30.85 | 4 | 291.6 | 100.0 | 22.3 | 4.4 |
| 4 2 −1 | 2.8871 | 30.95 | 4 | 290.8 | 98.8 | 22.1 | 4.3 |
| 4 0 −3 | 2.8693 | 31.15 | 2 | 290.3 | 48.5 | 22.2 | 2.1 |
| 4 0 1 | 2.8659 | 31.18 | 2 | 290.3 | 48.4 | 22.3 | 2.1 |
| 3 1 −3 | 2.8229 | 31.67 | 4 | 49.3 | 2.7 | 16.9 | 2.4 |
| 1 1 −3 | 2.7446 | 32.60 | 4 | 37.4 | 1.5 | 6.0 | 0.3 |
| 5 1 0 | 2.7318 | 32.76 | 4 | 34.2 | 1.2 | 6.6 | 0.3 |
| 4 2 −2 | 2.7215 | 32.88 | 4 | 46.2 | 2.2 | 12.3 | 1.2 |
| 4 2 0 | 2.7201 | 32.90 | 4 | 46.7 | 2.2 | 12.6 | 1.2 |
| 0 0 3 | 2.7116 | 33.01 | 2 | 53.7 | 1.5 | 16.6 | 1.1 |
| 1 3 0 | 2.7008 | 33.14 | 4 | 56.0 | 3.2 | 21.3 | 3.5 |
| 6 0 −2 | 2.6599 | 33.67 | 2 | 54.8 | 1.5 | 6.9 | 0.2 |
| 6 0 −1 | 2.6589 | 33.68 | 2 | 50.1 | 1.2 | 7.4 | 0.2 |
| 1 3 −1 | 2.6295 | 34.07 | 4 | 36.7 | 1.3 | 5.8 | 0.3 |
| 5 1 −3 | 2.5287 | 35.47 | 4 | 49.0 | 2.1 | 16.5 | 1.8 |
| 1 3 1 | 2.5018 | 35.87 | 4 | 39.1 | 1.3 | 6.1 | 0.2 |
| 3 1 2 | 2.4728 | 36.30 | 4 | 44.7 | 1.7 | 8.8 | 0.5 |
| 3 3 −1 | 2.4423 | 36.77 | 4 | 55.6 | 2.5 | 21.4 | 2.9 |
| 3 3 0 | 2.3887 | 37.63 | 4 | 39.7 | 1.2 | 5.8 | 0.2 |
| 1 1 3 | 2.3689 | 37.95 | 4 | 52.1 | 2.0 | 10.7 | 0.7 |
| 4 2 −3 | 2.3552 | 38.18 | 4 | 42.5 | 1.3 | 126.4 | 95.1 |
| 4 2 1 | 2.3533 | 38.21 | 4 | 43.0 | 1.4 | 126.3 | 94.8 |
| 1 3 −2 | 2.3415 | 38.41 | 4 | 55.3 | 2.2 | 21.1 | 2.6 |
| 5 1 1 | 2.3126 | 38.91 | 4 | 43.6 | 1.3 | 17.0 | 1.7 |
| 3 3 −2 | 2.2926 | 39.27 | 4 | 42.4 | 1.3 | 5.4 | 0.2 |
| 0 2 3 | 2.2657 | 39.75 | 4 | 48.0 | 1.6 | 15.6 | 1.3 |
| 7 1 −2 | 2.2199 | 40.61 | 4 | 56.1 | 2.0 | 20.3 | 2.2 |
| 3 1 −4 | 2.1898 | 41.19 | 4 | 49.8 | 1.5 | 5.5 | 0.2 |
| 7 1 −1 | 2.1790 | 41.40 | 4 | 45.9 | 1.3 | 2.2 | 0.0 |
| 1 3 2 | 2.1684 | 41.62 | 4 | 48.8 | 1.5 | 20.7 | 2.2 |
| 3 3 1 | 2.1663 | 41.66 | 4 | 57.0 | 2.0 | 22.1 | 2.5 |
| 7 1 −3 | 2.1060 | 42.91 | 4 | 50.6 | 1.5 | 3.3 | 0.1 |
| 5 3 −1 | 2.0904 | 43.25 | 4 | 49.4 | 1.4 | 20.8 | 2.1 |
| 6 2 −3 | 2.0839 | 43.39 | 4 | 52.1 | 1.5 | 9.1 | 0.4 |
| 6 2 0 | 2.0825 | 43.42 | 4 | 52.1 | 1.5 | 6.3 | 0.2 |
| 1 1 −4 | 2.0808 | 43.46 | 4 | 54.1 | 1.6 | 18.8 | 1.7 |
| 0 4 0 | 2.0618 | 43.88 | 2 | 450.9 | 55.1 | 201.4 | 94.2 |
| 0 0 4 | 2.0337 | 44.51 | 2 | 446.8 | 52.4 | 200.9 | 91.4 |
| 3 3 −3 | 2.0282 | 44.64 | 4 | 52.4 | 1.4 | 22.9 | 2.4 |
| 8 0 −2 | 2.0217 | 44.79 | 2 | 443.7 | 50.9 | 200.7 | 90.2 |
| 7 1 0 | 2.0060 | 45.16 | 4 | 56.4 | 1.6 | 19.7 | 1.7 |
| 4 2 −4 | 1.9774 | 45.85 | 4 | 50.0 | 1.2 | 16.9 | 1.2 |
| 4 2 2 | 1.9757 | 45.90 | 4 | 49.0 | 1.2 | 16.5 | 1.2 |
| 3 1 3 | 1.9544 | 46.43 | 4 | 55.0 | 1.4 | 18.5 | 1.4 |
| 5 3 −3 | 1.9104 | 47.56 | 4 | 52.8 | 1.3 | 21.5 | 1.9 |
| 7 1 −4 | 1.8958 | 47.95 | 4 | 49.3 | 1.1 | 18.7 | 1.4 |
| 0 4 2 | 1.8390 | 49.53 | 4 | 149.5 | 9.2 | 52.6 | 10.4 |
| 4 4 −1 | 1.8368 | 49.59 | 4 | 149.6 | 9.2 | 52.7 | 10.4 |
| 0 2 4 | 1.8239 | 49.96 | 4 | 148.1 | 8.9 | 52.3 | 10.2 |
| 4 0 −5 | 1.8177 | 50.15 | 2 | 148.8 | 4.4 | 53.0 | 5.2 |
| 4 0 3 | 1.8160 | 50.20 | 2 | 147.4 | 4.3 | 52.0 | 5.0 |
| 8 2 −2 | 1.8153 | 50.22 | 4 | 149.0 | 8.9 | 52.8 | 10.3 |
| 5 3 1 | 1.8119 | 50.32 | 4 | 48.5 | 0.9 | 22.3 | 1.8 |
| 8 0 −4 | 1.8113 | 50.34 | 2 | 148.7 | 4.4 | 52.7 | 5.1 |
| 8 0 0 | 1.8095 | 50.39 | 2 | 149.0 | 4.4 | 53.4 | 5.2 |
| 7 3 −2 | 1.7663 | 51.71 | 4 | 55.8 | 1.2 | 24.1 | 2.0 |
| 5 1 −5 | 1.7611 | 51.88 | 4 | 49.5 | 0.9 | 18.2 | 1.2 |
| 1 3 −4 | 1.6938 | 54.10 | 4 | 55.7 | 1.0 | 23.8 | 1.8 |
| 4 4 −3 | 1.6744 | 54.78 | 4 | 237.4 | 18.5 | 20.9 | 1.4 |
| 4 4 1 | 1.6737 | 54.81 | 4 | 237.4 | 18.4 | 21.0 | 1.4 |
| 4 2 −5 | 1.6633 | 55.18 | 4 | 236.7 | 18.1 | 21.2 | 1.4 |
| 4 2 3 | 1.6620 | 55.23 | 4 | 235.9 | 17.9 | 20.5 | 1.3 |
| 8 2 −4 | 1.6583 | 55.36 | 4 | 234.5 | 17.6 | 20.2 | 1.3 |
| 8 2 0 | 1.6570 | 55.40 | 4 | 235.1 | 17.6 | 21.4 | 1.4 |
| 7 3 0 | 1.6526 | 55.56 | 4 | 57.1 | 1.0 | 24.3 | 1.8 |
| 3 3 3 | 1.6234 | 56.65 | 4 | 55.7 | 0.9 | 22.9 | 1.6 |
| 7 3 −4 | 1.5894 | 57.98 | 4 | 50.8 | 0.7 | 23.5 | 1.6 |
| 7 1 2 | 1.5523 | 59.50 | 4 | 58.4 | 0.9 | 24.0 | 1.6 |
| 5 3 −5 | 1.5075 | 61.46 | 4 | 50.3 | 0.6 | 22.7 | 1.4 |
| 0 4 4 | 1.4479 | 64.28 | 4 | 360.3 | 29.7 | 199.6 | 100.0 |
| 8 4 −2 | 1.4435 | 64.50 | 4 | 358.1 | 29.1 | 199.4 | 99.3 |
| 8 0 −6 | 1.4346 | 64.95 | 2 | 356.1 | 14.2 | 199.2 | 49.0 |
| 8 0 2 | 1.4329 | 65.04 | 2 | 355.1 | 14.1 | 198.7 | 48.7 |
| 0 6 0 | 1.3746 | 68.17 | 2 | 130.9 | 1.7 | 56.4 | 3.7 |
| 7 3 2 | 1.3702 | 68.41 | 4 | 57.1 | 0.7 | 27.1 | 1.7 |
| 4 4 −5 | 1.3635 | 68.80 | 4 | 126.3 | 3.2 | 51.9 | 6.1 |
| 4 4 3 | 1.3628 | 68.84 | 4 | 125.2 | 3.1 | 50.9 | 5.9 |
| 8 4 −4 | 1.3608 | 68.95 | 4 | 126.3 | 3.1 | 51.5 | 6.0 |
| 8 4 0 | 1.3600 | 69.00 | 4 | 126.5 | 3.2 | 52.2 | 6.2 |
| 0 0 6 | 1.3558 | 69.24 | 2 | 127.4 | 1.6 | 55.3 | 3.5 |
| 8 2 −6 | 1.3550 | 69.29 | 4 | 125.6 | 3.1 | 51.5 | 6.0 |
| 8 2 2 | 1.3535 | 69.37 | 4 | 124.5 | 3.0 | 51.0 | 5.9 |
| 12 0 −3 | 1.3478 | 69.71 | 2 | 128.7 | 1.6 | 56.0 | 3.5 |

### Limits

Texture, absorption, anomalous scattering and diffuse scattering are left out. No thermal factors or expansion could be calculated for S400, since too many of its interpolated phonons in the learned potential are imaginary. The neutron pattern is the nuclei's alone, with no magnetic lines. Fluorescence from Co and Mn would raise the background at this wavelength (copper Kα₁).

## Optical properties of K8MnZn2Co2Cu2PtF24 in polymorph S400

It is one ordered structure, in space group Cm.

#### Set-up

The cell has 40 atoms, and these vectors in Å, which fix the axes x, y and z and all fractional coordinates: a₁ = (0.0000, 8.2473, 0.0000); a₂ = (-4.0567, 0.0000, 8.1330); a₃ = (8.0869, -4.1237, 0.0036). The ground state is that of r²SCAN+rVV10 in VASP, at 600 eV on a 3×2×3 mesh, with 369 valence electrons. A Hubbard U − J of 2.1 eV on the d shell of Mn, 2.8 eV on the d shell of Co and 3.3 eV on the d shell of Cu is added, as calculated in VASP for this composition, chosen within the range tried to match HSE06's moment, and the structure is kept as it was relaxed, without a U and with the relaxation's own spins. The spins are in the lowest collinear order that was found for a cell of 40 atoms, with opposed sublattices.

```
       N       E                     dE             d eps       ncg     rms          rms(c)
DAV:   1     0.113948978582E+05    0.11395E+05   -0.16482E+05  9330   0.330E+03
DAV:   2     0.321128098375E+04   -0.81836E+04   -0.76562E+04  9990   0.139E+03
DAV:   3     0.274561307834E+03   -0.29367E+04   -0.27578E+04 14235   0.871E+02
DAV:   4    -0.407450461058E+03   -0.68201E+03   -0.64645E+03 14370   0.427E+02
DAV:   5    -0.508551575395E+03   -0.10110E+03   -0.97570E+02 14400   0.176E+02
DAV:   6    -0.526286737333E+03   -0.17735E+02   -0.17203E+02 14400   0.779E+01    0.691E+01
DAV:   7    -0.367762645552E+03    0.15852E+03   -0.26863E+02 12975   0.139E+02    0.581E+01
DAV:   8    -0.366623961336E+03    0.11387E+01   -0.10065E+02 13155   0.162E+02    0.479E+01
DAV:   9    -0.359408578295E+03    0.72154E+01   -0.60571E+01 14280   0.654E+01    0.270E+01
DAV:  10    -0.361948236621E+03   -0.25397E+01   -0.35052E+01 13800   0.593E+01    0.380E+01
DAV:  11    -0.360602405821E+03    0.13458E+01   -0.65146E+00 13740   0.389E+01    0.294E+01
DAV:  12    -0.360866108509E+03   -0.26370E+00   -0.15115E+00 13980   0.168E+01    0.212E+01
DAV:  13    -0.362144628616E+03   -0.12785E+01   -0.12498E+00 14250   0.179E+01    0.201E+01
DAV:  14    -0.363886932575E+03   -0.17423E+01   -0.11325E+00 13845   0.195E+01    0.166E+01
DAV:  15    -0.363451467297E+03    0.43547E+00   -0.32435E+00 13500   0.425E+01    0.990E+00
DAV:  16    -0.364469756009E+03   -0.10183E+01   -0.14296E+00 13980   0.231E+01    0.583E+00
DAV:  17    -0.364451948154E+03    0.17808E-01   -0.33160E-01 14400   0.128E+01    0.448E+00
DAV:  18    -0.364372212152E+03    0.79736E-01   -0.17652E-01 14220   0.115E+01    0.339E+00
DAV:  19    -0.364313987243E+03    0.58225E-01   -0.88289E-02 14205   0.781E+00    0.274E+00
DAV:  20    -0.364255724394E+03    0.58263E-01   -0.90685E-02 14055   0.961E+00    0.193E+00
DAV:  21    -0.364220391442E+03    0.35333E-01   -0.87183E-02 13980   0.779E+00    0.135E+00
DAV:  22    -0.364196222365E+03    0.24169E-01   -0.57716E-02 14115   0.696E+00    0.852E-01
DAV:  23    -0.364192243937E+03    0.39784E-02   -0.42242E-02 14265   0.378E+00    0.580E-01
DAV:  24    -0.364191109128E+03    0.11348E-02   -0.17005E-02 14340   0.354E+00    0.368E-01
DAV:  25    -0.364192323335E+03   -0.12142E-02   -0.12967E-02 14280   0.184E+00    0.293E-01
DAV:  26    -0.364193057923E+03   -0.73459E-03   -0.40091E-03 13695   0.695E-01    0.258E-01
DAV:  27    -0.364193682242E+03   -0.62432E-03   -0.21447E-03 10890   0.437E-01    0.238E-01
DAV:  28    -0.364194238214E+03   -0.55597E-03   -0.12114E-03  9540   0.268E-01    0.236E-01
DAV:  29    -0.364193839511E+03    0.39870E-03   -0.40413E-04  6840   0.195E-01    0.235E-01
DAV:  30    -0.364191017334E+03    0.28222E-02   -0.23737E-02 12480   0.996E-01    0.225E-01
DAV:  31    -0.364188120479E+03    0.28969E-02   -0.44934E-02 12570   0.104E+00    0.223E-01
DAV:  32    -0.364185776852E+03    0.23436E-02   -0.66396E-02 12915   0.155E+00    0.237E-01
DAV:  33    -0.364184820108E+03    0.95674E-03   -0.31941E-02 13845   0.131E+00    0.174E-01
DAV:  34    -0.364184667124E+03    0.15298E-03   -0.86145E-03 13320   0.850E-01    0.131E-01
DAV:  35    -0.364184598533E+03    0.68592E-04   -0.33714E-04 10830   0.409E-01    0.102E-01
DAV:  36    -0.364184591536E+03    0.69972E-05   -0.34683E-04 10335   0.220E-01    0.873E-02
DAV:  37    -0.364184525636E+03    0.65900E-04   -0.11270E-04  8475   0.345E-01    0.683E-02
DAV:  38    -0.364184522508E+03    0.31277E-05   -0.88529E-05  7890   0.134E-01
   1 F= -.36418452E+03 E0= -.36418452E+03  d E =-.129138E-14  mag=     5.0069
```

Its density was then held while many empty bands were found on other meshes. ε₂ is the sum of the squared dipoles of all the vertical transitions at each energy, broadened by Gaussians of 0.1 eV, since tetrahedra need too much memory in so large a cell. This treats electrons and holes as independent, so it has no excitons, no local fields and no transitions that need a phonon. These are the optical run's main settings.

```
ENCUT = 600
NBANDS = 348
ISMEAR = 0
SIGMA = 0.1
ISPIN = 2
LDAU = True
LDAUL = -1 -1 2 2 2 -1 -1
LDAUU = 0.0 0.0 2.1 2.8 3.3 0.0 0.0
METAGGA = R2SCAN
LUSE_VDW = True
BPARAM = 11.95
CPARAM = 0.0093
ICHARG = 11
LOPTICS = True
OMEGAMAX = 120
NEDOS = 12001
CSHIFT = 1e-06
```

#### Convergence

On the 2×2×2 mesh VASP's real part begins with the static tensor:

```
  frequency dependent      REAL DIELECTRIC FUNCTION (independent particle, no local field effects) density-density
     E(ev)        X           Y           Z
    0.000000    2.786500    2.363233    2.677838
```

On the 3×3×3 mesh VASP's real part begins with the static tensor:

```
  frequency dependent      REAL DIELECTRIC FUNCTION (independent particle, no local field effects) density-density
     E(ev)        X           Y           Z
    0.000000    2.791019    2.361925    2.685175
```

| Mesh | Distinct points | Bands | Complete to (eV) | Least direct gap (eV) | ε₁(0) along x | Along y | Along z | Mean |
| --- | --- | --- | --- | --- | --- | --- | --- | --- |
| 2×2×2 | 6 | 360 | 24.96 | 1.054 | 2.786 | 2.363 | 2.678 | 2.609 |
| 3×3×3 | 10 | 360 | 24.87 | 1.113 | 2.790 | 2.362 | 2.684 | 2.612 |

A run is complete up to its top band's lowest level, measured from the valence top. VASP rounds the number of bands up to suit its processors, so two meshes can have unlike numbers. The finer mesh is the one used from here on. As a check, the static limit was also summed directly from the dipoles at the mesh's points, as ε = 1 + (8π e²/V) Σ w r²/ΔE, where r² is the squared dipole as a mean over x, y and z, with e² = 14.400 eV Å, V = 542.55 Å³ and w each point's weight with its spins. That gives 2.612, against 2.613 from VASP. Up to 22 eV, where both runs are complete, this sum is 2.354 on the coarser mesh and 2.358 on the finer. The table shows how this sum and the oscillator strengths build up with the transitions' energy.

| Up to (eV) | ε₁(0) so far | Electrons' worth of strength |
| --- | --- | --- |
| 2 | 1.273 | 0.27 |
| 3 | 1.322 | 0.37 |
| 4 | 1.346 | 0.49 |
| 5 | 1.407 | 0.95 |
| 6 | 1.452 | 1.48 |
| 7 | 1.491 | 2.14 |
| 8 | 1.570 | 3.89 |
| 9 | 1.638 | 5.83 |
| 10 | 1.713 | 8.49 |
| 12 | 1.862 | 15.77 |
| 14 | 1.982 | 23.68 |
| 16 | 2.091 | 33.41 |
| 18 | 2.185 | 44.05 |
| 20 | 2.250 | 53.19 |
| 22 | 2.358 | 71.96 |
| 24 | 2.499 | 100.84 |
| 26 | 2.556 | 114.64 |
| 28 | 2.585 | 122.96 |
| 30 | 2.596 | 126.55 |
| all | 2.612 | 139.87 |

A complete set of bands would give about the cell's 369 electrons, so 229 are missing, all in transitions above 24.87 eV. One electron's strength at the energy ΔE adds (4π e² ħ²/mV)/ΔE² = 2.54 eV²/ΔE² to the static permittivity. So the permittivity here is too low, by at most 229 × 2.54/24.87² = 0.94, and by less as far as those transitions lie higher.

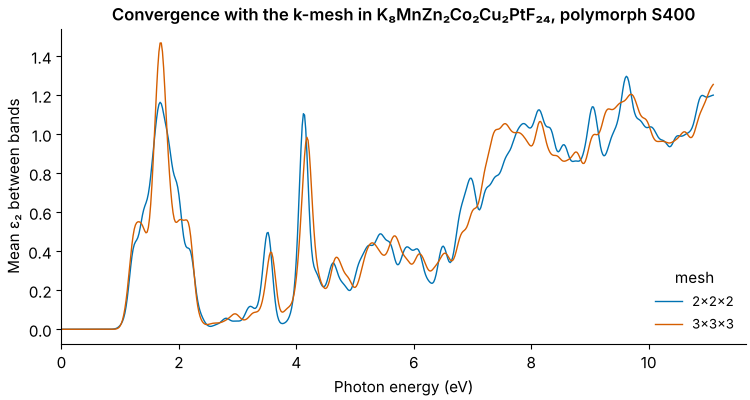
The mean ε₂ of transitions between bands on each k-mesh, as calculated, with no shift and no further smoothing.

#### The gap

The band edges were sought on the finer mesh and in a further run at the held density, at Γ and at the points where the band edges lay without a U. These are VASP's levels in eV round the gap, where the edges and the least direct gap lie.

```
 spin component 1
 k-point     2 :       0.0000    0.0000    0.4000
  band No.  band energies     occupation
    186       3.0720      1.00000
    187       3.2386      1.00000
    188       4.5021      0.00000
    189       4.6482      0.00000
 spin component 1
 k-point     3 :      -0.4000    0.5000    0.2000
  band No.  band energies     occupation
    186       2.9337      1.00000
    187       3.1020      1.00000
    188       4.3188      0.00000
    189       4.8659      0.00000
 spin component 1
 k-point     1 :       0.0000   -0.3333    0.3333
  band No.  band energies     occupation
    186       3.0762      1.00000
    187       3.2288      1.00000
    188       4.3421      0.00000
    189       4.8261      0.00000
```

So r²SCAN+rVV10+U has the valence top at (0, 0, 0.4), spin 1 and the conduction bottom at (-0.4, 0.5, 0.2), spin 1, and its gap is 4.3188 − 3.2386 = 1.080 eV. The least direct gap is 1.113 eV, at (0, -0.333, 0.333), spin 1.

A semilocal functional tends to make gaps too narrow, so the levels were calculated again in the hybrid HSE06, with no U. A gap needs fewer k-points than a spectrum does. It was run at 500 eV on a 2×2×2 mesh, with the points where the band edges lay without a U added at no weight where the mesh lacks them. r²SCAN+U was run first with the same settings and no rVV10, to give the starting orbitals and a gap to compare with.

```
 spin component 1
 k-point     1 :       0.0000    0.0000    0.0000
  band No.  band energies     occupation
    186       2.9637      1.00000
    187       3.0053      1.00000
    188       4.5284      0.00000
    189       4.6361      0.00000
 k-point     2 :       0.5000    0.0000    0.0000
  band No.  band energies     occupation
    186       2.8376      1.00000
    187       3.0081      1.00000
    188       4.5354      0.00000
    189       4.6726      0.00000
 k-point     3 :       0.0000    0.5000    0.0000
  band No.  band energies     occupation
    186       2.9392      1.00000
    187       2.9958      1.00000
    188       4.3302      0.00000
    189       4.8818      0.00000
 k-point     4 :       0.5000    0.5000    0.0000
  band No.  band energies     occupation
    186       2.8358      1.00000
    187       3.0082      1.00000
    188       4.3611      0.00000
    189       4.8845      0.00000
 k-point     5 :       0.0000    0.0000    0.5000
  band No.  band energies     occupation
    186       2.9853      1.00000
    187       3.1062      1.00000
    188       4.5559      0.00000
    189       4.6724      0.00000
 k-point     6 :       0.0000    0.5000    0.5000
  band No.  band energies     occupation
    186       2.9908      1.00000
    187       3.1258      1.00000
    188       4.3692      0.00000
    189       4.8897      0.00000
 k-point     7 :       0.0000    0.0000    0.4000
  band No.  band energies     occupation
    186       2.9825      1.00000
    187       3.0960      1.00000
    188       4.5537      0.00000
    189       4.6691      0.00000
 k-point     8 :      -0.4000    0.5000    0.2000
  band No.  band energies     occupation
    186       2.8446      1.00000
    187       2.9784      1.00000
    188       4.3533      0.00000
    189       4.8842      0.00000
 spin component 2
 k-point     1 :       0.0000    0.0000    0.0000
  band No.  band energies     occupation
    181       2.6730      1.00000
    182       2.7921      1.00000
    183       5.0546      0.00000
    184       5.2365      0.00000
 k-point     2 :       0.5000    0.0000    0.0000
  band No.  band energies     occupation
    181       2.6729      1.00000
    182       2.7795      1.00000
    183       5.0696      0.00000
    184       5.1767      0.00000
 k-point     3 :       0.0000    0.5000    0.0000
  band No.  band energies     occupation
    181       2.6718      1.00000
    182       2.7923      1.00000
    183       5.0811      0.00000
    184       5.2394      0.00000
 k-point     4 :       0.5000    0.5000    0.0000
  band No.  band energies     occupation
    181       2.6715      1.00000
    182       2.7792      1.00000
    183       5.1135      0.00000
    184       5.1795      0.00000
 k-point     5 :       0.0000    0.0000    0.5000
  band No.  band energies     occupation
    181       2.6726      1.00000
    182       2.7927      1.00000
    183       5.0809      0.00000
    184       5.2743      0.00000
 k-point     6 :       0.0000    0.5000    0.5000
  band No.  band energies     occupation
    181       2.6712      1.00000
    182       2.7919      1.00000
    183       5.1329      0.00000
    184       5.2861      0.00000
 k-point     7 :       0.0000    0.0000    0.4000
  band No.  band energies     occupation
    181       2.6727      1.00000
    182       2.7926      1.00000
    183       5.0792      0.00000
    184       5.2705      0.00000
 k-point     8 :      -0.4000    0.5000    0.2000
  band No.  band energies     occupation
    181       2.6716      1.00000
    182       2.7805      1.00000
    183       5.1077      0.00000
    184       5.1796      0.00000
```

Its gap is 4.3302 − 3.1258 = 1.204 eV, and its least direct gap among these few points 1.243 eV. The hybrid then took these settings and cycles.

```
ENCUT = 500
NBANDS = 195
ISPIN = 2
GGA = PE
LHFCALC = True
HFSCREEN = 0.20787
PRECFOCK = Fast
```

```
       N       E                     dE             d eps       ncg     rms          rms(c)
DAV:   1    -0.254516368373E+03   -0.25452E+03   -0.35478E+00 10995   0.448E+01    0.323E+00
DAV:   2    -0.254578654507E+03   -0.62286E-01   -0.61806E-01 12375   0.962E+00    0.323E+00
DAV:   3    -0.254574819101E+03    0.38354E-02   -0.95637E-02 11565   0.608E+00    0.248E+00
DAV:   4    -0.254574291886E+03    0.52721E-03   -0.25430E-02 10755   0.247E+00    0.191E+00
DAV:   5    -0.254573509767E+03    0.78212E-03   -0.37296E-03  4635   0.763E-01    0.142E+00
DAV:   6    -0.254573270816E+03    0.23895E-03   -0.43557E-03  6105   0.739E-01    0.105E+00
DAV:   7    -0.254573289771E+03   -0.18956E-04   -0.21940E-03  4185   0.563E-01
   1 F= -.25457329E+03 E0= -.25457329E+03  d E =-.202270E-13  mag=     5.0000
```

These are its levels at every point that was run.

```
 spin component 1
 k-point     1 :       0.0000    0.0000    0.0000
  band No.  band energies     occupation
    186       2.2232      1.00000
    187       2.2929      1.00000
    188       4.7859      0.00000
    189       4.9464      0.00000
 k-point     2 :       0.5000    0.0000    0.0000
  band No.  band energies     occupation
    186       2.1009      1.00000
    187       2.3031      1.00000
    188       4.7915      0.00000
    189       4.9811      0.00000
 k-point     3 :       0.0000    0.5000    0.0000
  band No.  band energies     occupation
    186       2.2237      1.00000
    187       2.2629      1.00000
    188       4.5807      0.00000
    189       5.1932      0.00000
 k-point     4 :       0.5000    0.5000    0.0000
  band No.  band energies     occupation
    186       2.1111      1.00000
    187       2.2952      1.00000
    188       4.6097      0.00000
    189       5.1990      0.00000
 k-point     5 :       0.0000    0.0000    0.5000
  band No.  band energies     occupation
    186       2.2488      1.00000
    187       2.3860      1.00000
    188       4.7998      0.00000
    189       4.9809      0.00000
 k-point     6 :       0.0000    0.5000    0.5000
  band No.  band energies     occupation
    186       2.2614      1.00000
    187       2.3957      1.00000
    188       4.6126      0.00000
    189       5.2019      0.00000
 k-point     7 :       0.0000    0.0000    0.4000
  band No.  band energies     occupation
    186       2.2463      1.00000
    187       2.3767      1.00000
    188       4.7989      0.00000
    189       4.9774      0.00000
 k-point     8 :      -0.4000    0.5000    0.2000
  band No.  band energies     occupation
    186       2.1217      1.00000
    187       2.2716      1.00000
    188       4.6034      0.00000
    189       5.1974      0.00000
 spin component 2
 k-point     1 :       0.0000    0.0000    0.0000
  band No.  band energies     occupation
    181       2.0065      1.00000
    182       2.1183      1.00000
    183       5.7268      0.00000
    184       5.8880      0.00000
 k-point     2 :       0.5000    0.0000    0.0000
  band No.  band energies     occupation
    181       2.0065      1.00000
    182       2.1068      1.00000
    183       5.7445      0.00000
    184       5.8503      0.00000
 k-point     3 :       0.0000    0.5000    0.0000
  band No.  band energies     occupation
    181       2.0056      1.00000
    182       2.1185      1.00000
    183       5.7479      0.00000
    184       5.8916      0.00000
 k-point     4 :       0.5000    0.5000    0.0000
  band No.  band energies     occupation
    181       2.0054      1.00000
    182       2.1065      1.00000
    183       5.7886      0.00000
    184       5.8537      0.00000
 k-point     5 :       0.0000    0.0000    0.5000
  band No.  band energies     occupation
    181       2.0064      1.00000
    182       2.1187      1.00000
    183       5.7499      0.00000
    184       5.9224      0.00000
 k-point     6 :       0.0000    0.5000    0.5000
  band No.  band energies     occupation
    181       2.0053      1.00000
    182       2.1182      1.00000
    183       5.8061      0.00000
    184       5.9357      0.00000
 k-point     7 :       0.0000    0.0000    0.4000
  band No.  band energies     occupation
    181       2.0065      1.00000
    182       2.1188      1.00000
    183       5.7486      0.00000
    184       5.9191      0.00000
 k-point     8 :      -0.4000    0.5000    0.2000
  band No.  band energies     occupation
    181       2.0056      1.00000
    182       2.1078      1.00000
    183       5.7809      0.00000
    184       5.8524      0.00000
```

The valence top lies at (0, 0.5, 0.5) in spin 1 and the conduction bottom at (0, 0.5, 0) in spin 1, so the gap is 4.5807 − 2.3957 = 2.185 eV. Among these points the least direct gap is 2.217 eV, at (0, 0.5, 0.5). At the same settings the hybrid thus changes the gap by +0.981 eV. Those settings, with no rVV10, a lower cutoff and fewer points, take the gap from r²SCAN+rVV10+U's 1.080 to 1.204 eV, which no error bar here covers. Against the gap of the spectrum's own bands, HSE06's lies 2.1850 − 1.0802 = 1.1048 eV higher. Moving all their empty levels up by that puts their least direct gap at 1.113 + 1.105 = 2.22 eV.

These are the gaps within each spin, from the levels of those two runs.

| Spin | r²SCAN+U (eV) | HSE06 (eV) | Change |
| --- | --- | --- | --- |
| 1 | 1.204 | 2.185 | +0.981 |
| 2 | 2.262 | 3.608 | +1.346 |

So one shift doesn't suit every transition. The table of error bars also has the values with all of them moved by 1.346 eV, which shows what that could do to the permittivity and index, and doesn't apply to the edge.

For an error bar both were run again on a 2×1×2 mesh. First r²SCAN+U, then HSE06:

```
 spin component 1
 k-point     3 :       0.0000    0.0000    0.5000
  band No.  band energies     occupation
    186       2.9990      1.00000
    187       3.1797      1.00000
    188       4.5738      0.00000
    189       4.7280      0.00000
 spin component 1
 k-point     5 :      -0.4000    0.5000    0.2000
  band No.  band energies     occupation
    186       2.8515      1.00000
    187       2.9947      1.00000
    188       4.3801      0.00000
    189       4.9327      0.00000
```

```
 spin component 1
 k-point     3 :       0.0000    0.0000    0.5000
  band No.  band energies     occupation
    186       2.2591      1.00000
    187       2.4578      1.00000
    188       4.8117      0.00000
    189       5.0475      0.00000
 spin component 1
 k-point     5 :      -0.4000    0.5000    0.2000
  band No.  band energies     occupation
    186       2.1321      1.00000
    187       2.2959      1.00000
    188       4.6192      0.00000
    189       5.2493      0.00000
```

Here the gaps are 4.3801 − 3.1797 = 1.200 eV and 4.6192 − 2.4578 = 2.161 eV, so the hybrid's change is +0.961 eV. HSE06's gaps on the two meshes differ by |2.1850 − 2.1614| = 0.0236 eV.

Spin–orbit coupling was left out, since without a U no p, d or f shell of arsenic or a heavier element makes up 5% of either band edge.

#### Which transitions are allowed

A transition's oscillator strength along an axis is f = ΔE |r|² / (ħ²/2m), with r the dipole between its two states, read from VASP's file WAVEDER. It is added up over degenerate levels, for one spin. ħ²/2m is 3.810 eV Å². Here and below, physical constants are CODATA's. V1 is the highest filled band and C1 the lowest empty one. Here a transition counts as allowed if f reaches 0.05 along some axis, as forbidden if it stays under 0.001, and as weak in between. These are the lowest at the points of the further run, among those from at most the 11 highest filled bands to at most the 7 lowest empty ones, with r²SCAN+rVV10+U's own energies.

At (0, -0.333, 0.333):

| ΔE (eV) | Spin | From | To | r² along x, y, z (Å²) | f along x | f along y | f along z | Kind |
| --- | --- | --- | --- | --- | --- | --- | --- | --- |
| 1.113 | 1 | V1 (Mn d 57% and F p 26%) | C1 (Cu d 77%) | 0.1616, 0.0000, 0.0521 | 0.0472 | 0.0000 | 0.0152 | weak |
| 1.266 | 1 | V2 (Mn d 63% and F p 23%) | C1 (Cu d 77%) | 0.0107, 0.0000, 0.2592 | 0.0036 | 0.0000 | 0.0861 | allowed |
| 1.597 | 1 | V1 (Mn d 57% and F p 26%) | C2 (Cu d 75% and F p 16%) | 0.4121, 0.0000, 0.0938 | 0.1728 | 0.0000 | 0.0393 | allowed |
| 1.651 | 1 | V3 (Co d 84% and F p 11%) | C1 (Cu d 77%) | 0.0000, 0.0008, 0.0000 | 0.0000 | 0.0003 | 0.0000 | forbidden |
| 1.665 | 1 | V4 (Pt d 58% and F p 24%) | C1 (Cu d 77%) | 0.2480, 0.0000, 0.2509 | 0.1084 | 0.0000 | 0.1096 | allowed |
| 1.750 | 1 | V2 (Mn d 63% and F p 23%) | C2 (Cu d 75% and F p 16%) | 0.0084, 0.0000, 0.0099 | 0.0039 | 0.0000 | 0.0046 | weak |
| 1.767 | 1 | V5 (Co d 88%) | C1 (Cu d 77%) | 0.0008, 0.0000, 0.0000 | 0.0004 | 0.0000 | 0.0000 | forbidden |
| 1.828 | 1 | V6 (Pt d 63% and F p 20%) | C1 (Cu d 77%) | 0.0408, 0.0000, 0.1454 | 0.0196 | 0.0000 | 0.0698 | allowed |
| 2.135 | 1 | V3 (Co d 84% and F p 11%) | C2 (Cu d 75% and F p 16%) | 0.0000, 0.0002, 0.0000 | 0.0000 | 0.0001 | 0.0000 | forbidden |
| 2.149 | 1 | V4 (Pt d 58% and F p 24%) | C2 (Cu d 75% and F p 16%) | 0.2507, 0.0000, 0.1213 | 0.1414 | 0.0000 | 0.0684 | allowed |
| 2.190 | 2 | V1 (Co d 90%) | C1 (Pt d 76% and F p 17%) | 0.0000, 0.0003, 0.0000 | 0.0000 | 0.0002 | 0.0000 | forbidden |
| 2.251 | 1 | V5 (Co d 88%) | C2 (Cu d 75% and F p 16%) | 0.0011, 0.0000, 0.0003 | 0.0006 | 0.0000 | 0.0002 | forbidden |

At (0, 0, 0.4):

| ΔE (eV) | Spin | From | To | r² along x, y, z (Å²) | f along x | f along y | f along z | Kind |
| --- | --- | --- | --- | --- | --- | --- | --- | --- |
| 1.264 | 1 | V1 (Mn d 56% and F p 26%) | C1 (Cu d 74% and F p 13%) | 0.1443, 0.0000, 0.1109 | 0.0478 | 0.0000 | 0.0368 | weak |
| 1.410 | 1 | V1 (Mn d 56% and F p 26%) | C2 (Cu d 75% and F p 12%) | 0.3278, 0.0000, 0.0058 | 0.1213 | 0.0000 | 0.0021 | allowed |
| 1.430 | 1 | V2 (Mn d 63% and F p 24%) | C1 (Cu d 74% and F p 13%) | 0.0041, 0.0000, 0.4019 | 0.0015 | 0.0000 | 0.1509 | allowed |
| 1.576 | 1 | V2 (Mn d 63% and F p 24%) | C2 (Cu d 75% and F p 12%) | 0.0001, 0.0000, 0.0070 | 0.0000 | 0.0000 | 0.0029 | weak |
| 1.811 | 1 | V3 (Co d 84% and F p 11%) | C1 (Cu d 74% and F p 13%) | 0.0000, 0.0004, 0.0000 | 0.0000 | 0.0002 | 0.0000 | forbidden |
| 1.845 | 1 | V4 (Pt d 57%, F p 22% and Cu d 10%) | C1 (Cu d 74% and F p 13%) | 0.3313, 0.0000, 0.0465 | 0.1605 | 0.0000 | 0.0225 | allowed |
| 1.925 | 1 | V5 (Co d 86% and F p 10%) | C1 (Cu d 74% and F p 13%) | 0.0021, 0.0000, 0.0011 | 0.0010 | 0.0000 | 0.0006 | weak |
| 1.935 | 1 | V6 (Pt d 59% and F p 22%) | C1 (Cu d 74% and F p 13%) | 0.0478, 0.0000, 0.0528 | 0.0243 | 0.0000 | 0.0268 | weak |
| 1.957 | 1 | V3 (Co d 84% and F p 11%) | C2 (Cu d 75% and F p 12%) | 0.0000, 0.0013, 0.0000 | 0.0000 | 0.0007 | 0.0000 | forbidden |
| 1.991 | 1 | V4 (Pt d 57%, F p 22% and Cu d 10%) | C2 (Cu d 75% and F p 12%) | 0.1717, 0.0000, 0.1710 | 0.0897 | 0.0000 | 0.0894 | allowed |
| 2.071 | 1 | V5 (Co d 86% and F p 10%) | C2 (Cu d 75% and F p 12%) | 0.0007, 0.0000, 0.0065 | 0.0004 | 0.0000 | 0.0035 | weak |
| 2.081 | 1 | V6 (Pt d 59% and F p 22%) | C2 (Cu d 75% and F p 12%) | 0.0148, 0.0000, 0.2177 | 0.0081 | 0.0000 | 0.1189 | allowed |

At (-0.4, 0.5, 0.2):

| ΔE (eV) | Spin | From | To | r² along x, y, z (Å²) | f along x | f along y | f along z | Kind |
| --- | --- | --- | --- | --- | --- | --- | --- | --- |
| 1.217 | 1 | V1 (Mn d 68% and F p 20%) | C1 (Cu d 80%) | 0.1752, 0.0001, 0.1515 | 0.0559 | 0.0000 | 0.0484 | allowed |
| 1.385 | 1 | V2 (Mn d 71% and F p 21%) | C1 (Cu d 80%) | 0.1176, 0.0107, 0.0096 | 0.0428 | 0.0039 | 0.0035 | weak |
| 1.543 | 1 | V3 (Pt d 65% and F p 25%) | C1 (Cu d 80%) | 0.3452, 0.0417, 0.0183 | 0.1398 | 0.0169 | 0.0074 | allowed |
| 1.657 | 1 | V4 (Pt d 56% and F p 24%) | C1 (Cu d 80%) | 0.1085, 0.0162, 0.3469 | 0.0472 | 0.0070 | 0.1509 | allowed |
| 1.690 | 1 | V5 (Co d 84% and F p 10%) | C1 (Cu d 80%) | 0.0000, 0.0001, 0.0122 | 0.0000 | 0.0001 | 0.0054 | weak |
| 1.745 | 1 | V6 (Co d 88%) | C1 (Cu d 80%) | 0.0004, 0.0004, 0.0005 | 0.0002 | 0.0002 | 0.0003 | forbidden |
| 1.764 | 1 | V1 (Mn d 68% and F p 20%) | C2 (Cu d 75% and F p 17%) | 0.2079, 0.0031, 0.0783 | 0.0963 | 0.0014 | 0.0363 | allowed |
| 1.932 | 1 | V2 (Mn d 71% and F p 21%) | C2 (Cu d 75% and F p 17%) | 0.0275, 0.0019, 0.0622 | 0.0140 | 0.0009 | 0.0315 | weak |
| 2.090 | 1 | V3 (Pt d 65% and F p 25%) | C2 (Cu d 75% and F p 17%) | 0.2206, 0.0006, 0.0046 | 0.1210 | 0.0003 | 0.0025 | allowed |
| 2.201 | 2 | V1 (Co d 90%) | C1 (Pt d 76% and F p 17%) | 0.0001, 0.0001, 0.0000 | 0.0001 | 0.0000 | 0.0000 | forbidden |
| 2.204 | 1 | V4 (Pt d 56% and F p 24%) | C2 (Cu d 75% and F p 17%) | 0.1684, 0.0000, 0.1332 | 0.0974 | 0.0000 | 0.0771 | allowed |
| 2.237 | 1 | V5 (Co d 84% and F p 10%) | C2 (Cu d 75% and F p 17%) | 0.0008, 0.0001, 0.0045 | 0.0004 | 0.0001 | 0.0027 | weak |

At Γ:

| ΔE (eV) | Spin | From | To | r² along x, y, z (Å²) | f along x | f along y | f along z | Kind |
| --- | --- | --- | --- | --- | --- | --- | --- | --- |
| 1.388 | 1 | V1 (Mn d 67% and F p 21%) | C1 (Cu d 78% and F p 13%) | 0.0429, 0.0000, 0.2119 | 0.0156 | 0.0000 | 0.0772 | allowed |
| 1.440 | 1 | V2 (Mn d 62% and F p 24%) | C1 (Cu d 78% and F p 13%) | 0.2476, 0.0000, 0.0398 | 0.0936 | 0.0000 | 0.0150 | allowed |
| 1.526 | 1 | V1 (Mn d 67% and F p 21%) | C2 (Cu d 79% and F p 11%) | 0.1671, 0.0000, 0.0888 | 0.0669 | 0.0000 | 0.0356 | allowed |
| 1.578 | 1 | V2 (Mn d 62% and F p 24%) | C2 (Cu d 79% and F p 11%) | 0.1674, 0.0000, 0.1113 | 0.0693 | 0.0000 | 0.0461 | allowed |
| 1.800 | 1 | V3 (Co d 84% and F p 11%) | C1 (Cu d 78% and F p 13%) | 0.0000, 0.0002, 0.0000 | 0.0000 | 0.0001 | 0.0000 | forbidden |
| 1.826 | 1 | V4 (Pt d 60% and F p 23%) | C1 (Cu d 78% and F p 13%) | 0.5848, 0.0000, 0.1545 | 0.2803 | 0.0000 | 0.0741 | allowed |
| 1.914 | 1 | V5 (Co d 87% and F p 10%) | C1 (Cu d 78% and F p 13%) | 0.0023, 0.0000, 0.0009 | 0.0012 | 0.0000 | 0.0004 | weak |
| 1.938 | 1 | V3 (Co d 84% and F p 11%) | C2 (Cu d 79% and F p 11%) | 0.0000, 0.0010, 0.0000 | 0.0000 | 0.0005 | 0.0000 | forbidden |
| 1.961 | 1 | V6 (Pt d 61% and F p 21%) | C1 (Cu d 78% and F p 13%) | 0.0818, 0.0000, 0.1456 | 0.0421 | 0.0000 | 0.0749 | allowed |
| 1.964 | 1 | V4 (Pt d 60% and F p 23%) | C2 (Cu d 79% and F p 11%) | 0.3243, 0.0000, 0.2358 | 0.1672 | 0.0000 | 0.1216 | allowed |
| 2.052 | 1 | V5 (Co d 87% and F p 10%) | C2 (Cu d 79% and F p 11%) | 0.0021, 0.0000, 0.0000 | 0.0011 | 0.0000 | 0.0000 | weak |
| 2.098 | 1 | V6 (Pt d 61% and F p 21%) | C2 (Cu d 79% and F p 11%) | 0.0030, 0.0000, 0.1897 | 0.0017 | 0.0000 | 0.1045 | allowed |

The lowest transition, at (0, -0.333, 0.333), goes from Mn d 57% and F p 26% to Cu d 77%. It is weak, with f = 0.047 along x. The lowest allowed one at the points listed lies 0.104 eV higher, at (-0.4, 0.5, 0.2).

#### The spectrum

These are rows of VASP's imaginary part, every 0.1 eV and then every 0.5, on the 3×3×3 mesh, from just under the gap, before any shift.

```
  frequency dependent IMAGINARY DIELECTRIC FUNCTION (independent particle, no local field effects) density-density
     E(ev)      X         Y         Z
    0.900000    0.001179    0.000002    0.000471
    1.000000    0.037879    0.000172    0.018174
    1.100000    0.258424    0.002452    0.186273
    1.200000    0.646677    0.007271    0.643238
    1.300000    0.748263    0.030709    0.862565
    1.400000    0.737462    0.056973    0.773231
    1.500000    1.167235    0.065640    0.494801
    1.600000    2.382159    0.112417    0.875449
    1.700000    2.590436    0.099675    1.727067
    1.800000    1.520416    0.053125    1.332920
    1.900000    0.814863    0.034697    0.936320
    2.000000    0.762229    0.014491    0.880159
    2.100000    1.021583    0.007182    0.685377
    2.200000    0.748034    0.003504    0.696604
    2.300000    0.158698    0.001224    0.308853
    2.400000    0.025960    0.003145    0.083624
    2.500000    0.018323    0.006730    0.048546
    2.600000    0.031929    0.007793    0.057178
    2.700000    0.030117    0.011320    0.060388
    2.800000    0.032928    0.022929    0.081893
    2.900000    0.054713    0.050255    0.106063
    3.000000    0.053660    0.076429    0.087779
    3.100000    0.042319    0.041472    0.062085
    3.200000    0.037964    0.032732    0.127069
    3.300000    0.049815    0.026768    0.186734
    3.400000    0.069110    0.147240    0.143395
    3.500000    0.070545    0.681665    0.117434
    3.600000    0.051881    0.960540    0.103090
    3.700000    0.053409    0.286789    0.066467
    3.800000    0.066225    0.144980    0.074453
    3.900000    0.104960    0.183775    0.092647
    4.000000    0.151407    0.539189    0.110908
    4.100000    0.273594    1.638952    0.150750
    4.200000    0.295247    2.343324    0.279017
    4.300000    0.221625    1.025175    0.274688
    4.400000    0.234050    0.341427    0.201625
    4.500000    0.180010    0.230708    0.214745
    4.600000    0.223276    0.297992    0.381371
    4.700000    0.353609    0.264034    0.483906
    4.800000    0.392094    0.146232    0.378741
    4.900000    0.403190    0.122140    0.250440
    5.000000    0.319255    0.089977    0.228179
    5.100000    0.447539    0.152501    0.272364
    5.200000    0.483612    0.202369    0.525000
    5.300000    0.487861    0.180963    0.662394
    5.400000    0.434002    0.192616    0.595483
    5.500000    0.416565    0.204082    0.520376
    5.600000    0.477495    0.262115    0.581715
    5.700000    0.482427    0.274640    0.650962
    5.800000    0.407459    0.308186    0.469397
    5.900000    0.349123    0.250307    0.465569
    6.000000    0.326099    0.325520    0.380551
    6.100000    0.349279    0.472101    0.339325
    6.200000    0.254553    0.419894    0.327066
    6.300000    0.221745    0.397924    0.281536
    6.400000    0.257408    0.455204    0.307552
    6.500000    0.312016    0.509528    0.357210
    6.600000    0.343089    0.434582    0.303905
    6.700000    0.429298    0.347655    0.343191
    6.800000    0.556629    0.456025    0.423810
    6.900000    0.587906    0.554282    0.431368
    7.000000    0.681150    0.634290    0.522080
    7.100000    0.685991    0.582679    0.661083
    7.200000    0.874937    0.653521    0.888908
    7.300000    0.936527    0.844629    1.046401
    7.400000    0.974226    0.934106    1.159016
    7.500000    1.051548    0.898121    1.160377
    7.600000    1.030943    0.984271    1.098695
    7.700000    0.990353    0.928376    1.120801
    7.800000    0.959324    0.871654    1.177651
    7.900000    0.891988    0.891626    1.132644
    8.000000    0.864166    0.915019    1.063822
    8.100000    1.021351    1.118082    0.947569
    8.200000    1.121761    1.133644    0.835882
    8.300000    1.077836    0.867167    0.835858
    8.400000    0.829862    0.937772    0.895946
    8.500000    0.765660    0.998359    0.850945
    8.600000    0.891398    0.845745    0.860360
    8.700000    0.948758    0.875803    0.843585
    8.800000    0.914883    0.995747    0.790957
    8.900000    0.874069    0.849894    0.831357
    9.000000    0.962935    0.911841    0.978362
    9.100000    0.944175    1.055507    0.992125
    9.200000    0.975490    1.178229    0.984001
    9.300000    1.054735    1.311089    0.999977
    9.400000    1.036425    1.371169    0.975562
    9.500000    1.005147    1.459228    1.015812
    9.600000    1.006496    1.399907    1.121337
    9.700000    1.094149    1.345462    1.166229
    9.800000    1.150878    1.205848    1.091771
    9.900000    1.146136    1.078964    1.040702
   10.000000    1.105853    1.030225    1.012872
   10.100000    1.007695    0.979193    0.943986
   10.200000    1.019818    0.942717    0.932211
   10.300000    1.017706    0.882435    0.973138
   10.400000    0.987715    0.920753    0.967695
   10.500000    0.970177    0.965810    0.997541
   10.600000    0.989103    1.043797    1.001323
   10.700000    0.967410    1.043069    0.948083
   10.800000    1.062928    1.011434    1.015922
   10.900000    1.235807    1.051952    1.081663
   11.000000    1.233938    1.161188    1.192754
   11.100000    1.262049    1.221342    1.286586
   11.500000    1.806622    1.675061    1.719199
   12.000000    1.858022    1.719627    1.781154
   12.500000    1.180968    1.222726    1.211080
   13.000000    0.891704    0.881486    0.885155
   13.500000    1.103447    1.141133    1.097418
   14.000000    1.502374    1.436729    1.520716
   14.500000    1.253741    1.141617    1.205235
   15.000000    1.145308    1.265923    1.163396
   15.500000    1.573864    1.442108    1.421670
   16.000000    1.412457    1.645562    1.498810
   16.500000    1.326448    1.252488    1.381430
   17.000000    1.188693    1.160031    1.236825
   17.500000    1.065767    1.187671    1.151996
   18.000000    1.209697    1.167328    1.051379
   18.500000    0.998638    1.021361    1.045887
   19.000000    0.885458    0.910617    0.873637
   19.500000    0.898005    0.897558    0.899260
   20.000000    1.074641    0.961833    0.983348
   20.500000    1.971574    1.849601    1.827466
   21.000000    2.629762    2.305761    2.519060
   21.500000    1.531066    1.632568    1.655160
   22.000000    1.992199    2.335203    1.881639
   22.500000    2.453503    3.008865    2.764199
   23.000000    3.664259    3.344186    3.473145
   23.500000    1.136101    0.979844    1.305431
```

Every transition under 30 eV was moved up by the 1.105 eV that brings the gap to HSE06's, with its dipole kept, and ε₁ was found again. That takes the mean static permittivity from 2.61 to 2.37, with principal values from 2.23 to 2.47.

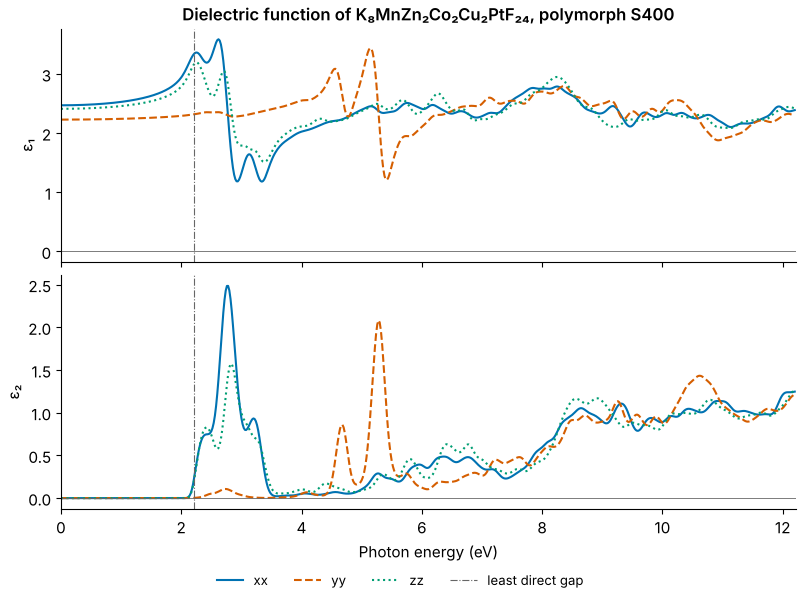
The real (top) and imaginary (bottom) diagonal parts of the dielectric tensor from independent transitions in r²SCAN+rVV10+U, moved up by 1.10 eV to HSE06's gap, smoothed by 0.05 eV.

The table gives the tensor that results, in the axes above, each value as a mean over 0.02 eV. The complex index is n + ik = √ε, the absorption coefficient is α = 4πk/λ, and the reflectance face on is |(√ε − 1)/(√ε + 1)|². In the table n, k and α are those of the mean of the tensor's diagonal, and R is the mean over its three principal polarisations.

| Energy (eV) | ε₁ xx | ε₁ yy | ε₁ zz | ε₁ xz | ε₂ xx | ε₂ yy | ε₂ zz | ε₂ xz | n | k | α (1/µm) | R (%) |
| --- | --- | --- | --- | --- | --- | --- | --- | --- | --- | --- | --- | --- |
| 0.0 | 2.47 | 2.23 | 2.41 | 0.00 | 0.00 | 0.00 | 0.00 | 0.00 | 1.539 | 0.000 | 0.00 | 4.5 |
| 0.5 | 2.48 | 2.23 | 2.42 | 0.00 | 0.00 | 0.00 | 0.00 | 0.00 | 1.542 | 0.000 | 0.00 | 4.6 |
| 1.0 | 2.53 | 2.24 | 2.46 | 0.00 | 0.00 | 0.00 | 0.00 | 0.00 | 1.552 | 0.000 | 0.00 | 4.7 |
| 1.3 | 2.58 | 2.25 | 2.50 | 0.00 | 0.00 | 0.00 | 0.00 | 0.00 | 1.563 | 0.000 | 0.00 | 4.8 |
| 1.4 | 2.60 | 2.26 | 2.52 | 0.00 | 0.00 | 0.00 | 0.00 | 0.00 | 1.568 | 0.000 | 0.00 | 4.9 |
| 1.5 | 2.63 | 2.26 | 2.54 | 0.00 | 0.00 | 0.00 | 0.00 | 0.00 | 1.573 | 0.000 | 0.00 | 5.0 |
| 1.6 | 2.66 | 2.26 | 2.56 | 0.00 | 0.00 | 0.00 | 0.00 | 0.00 | 1.580 | 0.000 | 0.00 | 5.1 |
| 1.7 | 2.70 | 2.27 | 2.60 | 0.00 | 0.00 | 0.00 | 0.00 | 0.00 | 1.589 | 0.000 | 0.00 | 5.2 |
| 1.8 | 2.76 | 2.28 | 2.64 | -0.01 | 0.00 | 0.00 | 0.00 | 0.00 | 1.599 | 0.000 | 0.00 | 5.3 |
| 1.9 | 2.83 | 2.28 | 2.70 | -0.01 | 0.00 | 0.00 | 0.00 | 0.00 | 1.613 | 0.000 | 0.00 | 5.5 |
| 2.0 | 2.93 | 2.29 | 2.78 | -0.02 | 0.00 | 0.00 | 0.00 | 0.00 | 1.633 | 0.000 | 0.00 | 5.8 |
| 2.1 | 3.11 | 2.30 | 2.92 | -0.05 | 0.00 | 0.00 | 0.00 | 0.00 | 1.667 | 0.000 | 0.00 | 6.2 |
| 2.2 | 3.35 | 2.32 | 3.17 | -0.07 | 0.00 | 0.00 | 0.00 | 0.00 | 1.716 | 0.000 | 0.00 | 6.9 |
| 2.3 | 3.37 | 2.33 | 3.21 | 0.15 | 0.63 | 0.01 | 0.63 | -0.23 | 1.727 | 0.122 | 2.84 | 7.4 |
| 2.4 | 3.16 | 2.36 | 2.87 | 0.32 | 0.76 | 0.03 | 0.86 | 0.11 | 1.680 | 0.164 | 3.98 | 6.9 |
| 2.5 | 3.25 | 2.35 | 2.58 | -0.03 | 0.73 | 0.06 | 0.77 | 0.26 | 1.658 | 0.157 | 3.98 | 6.6 |
| 2.6 | 3.65 | 2.36 | 2.71 | -0.07 | 1.11 | 0.06 | 0.50 | 0.02 | 1.713 | 0.163 | 4.29 | 7.3 |
| 2.7 | 3.38 | 2.34 | 3.16 | -0.05 | 2.29 | 0.11 | 0.83 | 0.09 | 1.748 | 0.308 | 8.42 | 8.9 |
| 2.8 | 1.92 | 2.29 | 2.71 | -0.06 | 2.60 | 0.10 | 1.70 | -0.08 | 1.587 | 0.463 | 13.13 | 9.3 |
| 2.9 | 1.09 | 2.28 | 1.84 | 0.06 | 1.63 | 0.06 | 1.39 | 0.13 | 1.370 | 0.374 | 11.00 | 6.6 |
| 3.0 | 1.30 | 2.29 | 1.78 | -0.35 | 0.85 | 0.04 | 0.94 | 0.02 | 1.357 | 0.225 | 6.84 | 4.2 |
| 3.1 | 1.69 | 2.31 | 1.76 | 0.00 | 0.78 | 0.02 | 0.88 | -0.46 | 1.400 | 0.199 | 6.26 | 4.2 |
| 3.2 | 1.57 | 2.33 | 1.73 | 0.43 | 0.99 | 0.01 | 0.68 | -0.05 | 1.385 | 0.202 | 6.55 | 4.2 |
| 3.3 | 1.16 | 2.36 | 1.61 | 0.10 | 0.76 | 0.00 | 0.70 | 0.30 | 1.319 | 0.185 | 6.19 | 3.3 |
| 3.4 | 1.23 | 2.38 | 1.47 | -0.11 | 0.19 | 0.00 | 0.34 | 0.08 | 1.303 | 0.067 | 2.32 | 2.1 |
| 3.5 | 1.56 | 2.40 | 1.67 | -0.03 | 0.03 | 0.00 | 0.09 | 0.01 | 1.370 | 0.015 | 0.54 | 2.5 |
| 3.6 | 1.74 | 2.43 | 1.86 | -0.01 | 0.02 | 0.01 | 0.05 | 0.01 | 1.417 | 0.009 | 0.32 | 3.0 |
| 3.7 | 1.84 | 2.45 | 1.96 | 0.00 | 0.03 | 0.01 | 0.06 | 0.02 | 1.444 | 0.011 | 0.41 | 3.3 |
| 3.8 | 1.91 | 2.48 | 2.04 | 0.00 | 0.03 | 0.01 | 0.06 | 0.03 | 1.464 | 0.011 | 0.44 | 3.6 |
| 3.9 | 1.98 | 2.52 | 2.09 | -0.01 | 0.03 | 0.02 | 0.08 | 0.03 | 1.482 | 0.016 | 0.61 | 3.8 |
| 4.0 | 2.03 | 2.56 | 2.12 | -0.02 | 0.05 | 0.05 | 0.11 | 0.03 | 1.495 | 0.023 | 0.94 | 3.9 |
| 4.1 | 2.05 | 2.55 | 2.12 | -0.03 | 0.05 | 0.08 | 0.09 | 0.02 | 1.497 | 0.025 | 1.02 | 4.0 |
| 4.2 | 2.09 | 2.58 | 2.19 | -0.04 | 0.04 | 0.04 | 0.06 | 0.02 | 1.512 | 0.016 | 0.69 | 4.2 |
| 4.3 | 2.13 | 2.66 | 2.26 | -0.05 | 0.04 | 0.03 | 0.12 | 0.00 | 1.533 | 0.021 | 0.91 | 4.4 |
| 4.4 | 2.17 | 2.78 | 2.21 | -0.03 | 0.05 | 0.03 | 0.19 | -0.02 | 1.546 | 0.028 | 1.26 | 4.6 |
| 4.5 | 2.20 | 3.03 | 2.19 | -0.02 | 0.07 | 0.14 | 0.15 | -0.02 | 1.573 | 0.038 | 1.71 | 5.0 |
| 4.6 | 2.21 | 3.14 | 2.21 | -0.01 | 0.07 | 0.67 | 0.12 | -0.01 | 1.590 | 0.090 | 4.20 | 5.3 |
| 4.7 | 2.24 | 2.43 | 2.22 | -0.01 | 0.05 | 0.97 | 0.10 | -0.01 | 1.520 | 0.123 | 5.86 | 4.8 |
| 4.8 | 2.29 | 2.23 | 2.27 | -0.02 | 0.05 | 0.30 | 0.07 | -0.01 | 1.504 | 0.046 | 2.26 | 4.1 |
| 4.9 | 2.35 | 2.61 | 2.33 | -0.01 | 0.06 | 0.14 | 0.07 | -0.01 | 1.559 | 0.030 | 1.48 | 4.8 |
| 5.0 | 2.40 | 2.91 | 2.38 | -0.02 | 0.10 | 0.17 | 0.09 | 0.00 | 1.600 | 0.038 | 1.93 | 5.3 |
| 5.1 | 2.44 | 3.41 | 2.41 | -0.03 | 0.15 | 0.50 | 0.11 | -0.02 | 1.662 | 0.076 | 3.94 | 6.2 |
| 5.2 | 2.46 | 3.47 | 2.49 | -0.02 | 0.26 | 1.59 | 0.15 | -0.02 | 1.687 | 0.198 | 10.43 | 7.2 |
| 5.3 | 2.35 | 1.99 | 2.49 | -0.02 | 0.30 | 2.34 | 0.28 | -0.03 | 1.542 | 0.315 | 16.94 | 7.3 |
| 5.4 | 2.35 | 1.04 | 2.40 | -0.01 | 0.23 | 1.09 | 0.28 | -0.03 | 1.401 | 0.189 | 10.37 | 4.8 |
| 5.5 | 2.36 | 1.46 | 2.41 | -0.01 | 0.23 | 0.36 | 0.21 | -0.04 | 1.444 | 0.093 | 5.20 | 3.6 |
| 5.6 | 2.39 | 1.80 | 2.52 | 0.00 | 0.18 | 0.23 | 0.21 | -0.04 | 1.497 | 0.070 | 3.97 | 4.1 |
| 5.7 | 2.51 | 1.97 | 2.59 | 0.00 | 0.22 | 0.29 | 0.36 | -0.04 | 1.538 | 0.095 | 5.48 | 4.6 |
| 5.8 | 2.51 | 1.93 | 2.44 | 0.02 | 0.35 | 0.27 | 0.49 | -0.06 | 1.519 | 0.121 | 7.12 | 4.5 |
| 5.9 | 2.46 | 2.01 | 2.30 | 0.05 | 0.38 | 0.15 | 0.39 | -0.04 | 1.506 | 0.102 | 6.08 | 4.2 |
| 6.0 | 2.40 | 2.10 | 2.36 | 0.04 | 0.40 | 0.13 | 0.25 | -0.04 | 1.515 | 0.086 | 5.21 | 4.3 |
| 6.1 | 2.44 | 2.20 | 2.48 | 0.07 | 0.32 | 0.09 | 0.23 | -0.03 | 1.542 | 0.070 | 4.31 | 4.6 |
| 6.2 | 2.49 | 2.31 | 2.63 | 0.08 | 0.44 | 0.15 | 0.27 | 0.01 | 1.576 | 0.091 | 5.71 | 5.1 |
| 6.3 | 2.41 | 2.30 | 2.70 | 0.07 | 0.48 | 0.20 | 0.51 | 0.04 | 1.577 | 0.127 | 8.09 | 5.3 |
| 6.4 | 2.36 | 2.33 | 2.51 | 0.04 | 0.49 | 0.18 | 0.65 | 0.06 | 1.556 | 0.142 | 9.23 | 5.1 |
| 6.5 | 2.31 | 2.37 | 2.38 | 0.02 | 0.44 | 0.19 | 0.60 | 0.07 | 1.541 | 0.133 | 8.79 | 4.9 |
| 6.6 | 2.37 | 2.43 | 2.36 | -0.01 | 0.41 | 0.20 | 0.52 | 0.06 | 1.549 | 0.123 | 8.20 | 4.9 |
| 6.7 | 2.37 | 2.45 | 2.44 | -0.02 | 0.47 | 0.26 | 0.58 | 0.04 | 1.562 | 0.140 | 9.48 | 5.1 |
| 6.8 | 2.30 | 2.46 | 2.26 | -0.04 | 0.49 | 0.28 | 0.66 | 0.04 | 1.538 | 0.154 | 10.64 | 4.9 |
| 6.9 | 2.25 | 2.45 | 2.21 | -0.05 | 0.42 | 0.31 | 0.48 | 0.01 | 1.524 | 0.131 | 9.19 | 4.6 |
| 7.0 | 2.28 | 2.48 | 2.24 | -0.03 | 0.35 | 0.25 | 0.47 | -0.02 | 1.532 | 0.116 | 8.20 | 4.6 |
| 7.1 | 2.34 | 2.62 | 2.23 | -0.01 | 0.33 | 0.32 | 0.38 | -0.01 | 1.553 | 0.110 | 7.89 | 4.9 |
| 7.2 | 2.34 | 2.56 | 2.30 | -0.01 | 0.35 | 0.47 | 0.34 | 0.01 | 1.555 | 0.124 | 9.07 | 4.9 |
| 7.3 | 2.34 | 2.48 | 2.33 | -0.02 | 0.26 | 0.43 | 0.33 | 0.01 | 1.548 | 0.109 | 8.07 | 4.8 |
| 7.4 | 2.46 | 2.54 | 2.40 | -0.03 | 0.22 | 0.40 | 0.28 | 0.00 | 1.573 | 0.095 | 7.15 | 5.1 |
| 7.5 | 2.56 | 2.55 | 2.49 | -0.02 | 0.25 | 0.45 | 0.30 | -0.02 | 1.595 | 0.105 | 7.99 | 5.4 |
| 7.6 | 2.62 | 2.55 | 2.50 | -0.01 | 0.31 | 0.49 | 0.36 | -0.02 | 1.604 | 0.120 | 9.21 | 5.6 |
| 7.7 | 2.68 | 2.47 | 2.53 | -0.01 | 0.34 | 0.45 | 0.31 | -0.03 | 1.605 | 0.115 | 8.96 | 5.6 |
| 7.8 | 2.77 | 2.59 | 2.66 | 0.02 | 0.43 | 0.36 | 0.34 | -0.04 | 1.639 | 0.114 | 8.98 | 6.0 |
| 7.9 | 2.75 | 2.70 | 2.70 | 0.02 | 0.55 | 0.46 | 0.42 | 0.00 | 1.655 | 0.145 | 11.59 | 6.4 |
| 8.0 | 2.76 | 2.71 | 2.75 | -0.02 | 0.58 | 0.54 | 0.43 | -0.02 | 1.662 | 0.156 | 12.69 | 6.5 |
| 8.1 | 2.74 | 2.67 | 2.87 | 0.02 | 0.67 | 0.62 | 0.51 | -0.06 | 1.672 | 0.181 | 14.85 | 6.8 |
| 8.2 | 2.78 | 2.68 | 2.94 | 0.08 | 0.69 | 0.58 | 0.66 | -0.01 | 1.684 | 0.191 | 15.85 | 7.0 |
| 8.3 | 2.78 | 2.77 | 2.95 | 0.03 | 0.86 | 0.65 | 0.87 | 0.05 | 1.700 | 0.234 | 19.67 | 7.4 |
| 8.4 | 2.68 | 2.81 | 2.85 | 0.00 | 0.92 | 0.83 | 1.04 | 0.02 | 1.690 | 0.275 | 23.41 | 7.6 |
| 8.5 | 2.64 | 2.64 | 2.70 | 0.00 | 0.97 | 0.94 | 1.16 | 0.02 | 1.659 | 0.308 | 26.54 | 7.4 |
| 8.6 | 2.57 | 2.62 | 2.52 | -0.01 | 1.05 | 0.90 | 1.17 | 0.00 | 1.634 | 0.318 | 27.73 | 7.2 |
| 8.7 | 2.42 | 2.55 | 2.44 | 0.00 | 1.05 | 0.99 | 1.10 | -0.02 | 1.605 | 0.326 | 28.73 | 6.9 |
| 8.8 | 2.38 | 2.44 | 2.44 | 0.04 | 0.99 | 0.93 | 1.12 | -0.03 | 1.588 | 0.318 | 28.36 | 6.6 |
| 8.9 | 2.34 | 2.47 | 2.34 | 0.08 | 0.96 | 0.88 | 1.18 | 0.03 | 1.577 | 0.320 | 28.83 | 6.5 |
| 9.0 | 2.33 | 2.50 | 2.20 | 0.03 | 0.90 | 0.90 | 1.14 | 0.09 | 1.562 | 0.313 | 28.59 | 6.3 |
| 9.1 | 2.41 | 2.53 | 2.12 | -0.02 | 0.86 | 0.91 | 1.05 | 0.08 | 1.564 | 0.301 | 27.72 | 6.2 |
| 9.2 | 2.48 | 2.56 | 2.10 | -0.05 | 1.01 | 1.10 | 0.95 | 0.08 | 1.577 | 0.324 | 30.23 | 6.5 |
| 9.3 | 2.33 | 2.25 | 2.12 | -0.09 | 1.12 | 1.14 | 0.85 | 0.02 | 1.532 | 0.339 | 31.96 | 6.1 |
| 9.4 | 2.14 | 2.25 | 2.23 | -0.05 | 1.07 | 0.87 | 0.83 | -0.03 | 1.516 | 0.304 | 29.00 | 5.6 |
| 9.5 | 2.10 | 2.41 | 2.23 | -0.01 | 0.85 | 0.93 | 0.90 | -0.02 | 1.527 | 0.292 | 28.11 | 5.6 |
| 9.6 | 2.27 | 2.29 | 2.20 | -0.01 | 0.76 | 1.00 | 0.86 | 0.01 | 1.529 | 0.286 | 27.81 | 5.6 |
| 9.7 | 2.37 | 2.28 | 2.23 | -0.05 | 0.88 | 0.85 | 0.86 | 0.01 | 1.540 | 0.281 | 27.58 | 5.7 |
| 9.8 | 2.30 | 2.44 | 2.22 | -0.07 | 0.95 | 0.87 | 0.85 | -0.03 | 1.550 | 0.287 | 28.46 | 5.8 |
| 9.9 | 2.26 | 2.36 | 2.26 | -0.02 | 0.92 | 0.99 | 0.79 | -0.07 | 1.543 | 0.292 | 29.30 | 5.8 |
| 10.0 | 2.31 | 2.36 | 2.38 | 0.01 | 0.87 | 0.86 | 0.83 | -0.04 | 1.558 | 0.273 | 27.67 | 5.8 |
| 10.1 | 2.35 | 2.53 | 2.39 | 0.01 | 0.96 | 0.91 | 0.97 | -0.02 | 1.585 | 0.299 | 30.61 | 6.4 |
| 10.2 | 2.29 | 2.56 | 2.29 | 0.00 | 0.95 | 1.05 | 0.99 | -0.02 | 1.574 | 0.317 | 32.79 | 6.4 |
| 10.3 | 2.36 | 2.56 | 2.30 | 0.00 | 0.97 | 1.16 | 0.98 | -0.04 | 1.585 | 0.328 | 34.19 | 6.6 |
| 10.4 | 2.31 | 2.48 | 2.26 | 0.04 | 1.06 | 1.32 | 1.00 | -0.04 | 1.574 | 0.358 | 37.73 | 6.8 |
| 10.5 | 2.25 | 2.37 | 2.27 | 0.03 | 1.04 | 1.37 | 0.98 | 0.02 | 1.558 | 0.362 | 38.51 | 6.6 |
| 10.6 | 2.25 | 2.24 | 2.32 | -0.01 | 1.01 | 1.45 | 1.01 | 0.01 | 1.551 | 0.373 | 40.04 | 6.7 |
| 10.7 | 2.30 | 2.07 | 2.31 | -0.01 | 1.01 | 1.40 | 1.11 | -0.02 | 1.539 | 0.381 | 41.34 | 6.7 |
| 10.8 | 2.32 | 1.97 | 2.18 | 0.01 | 1.10 | 1.35 | 1.17 | -0.02 | 1.521 | 0.396 | 43.37 | 6.6 |
| 10.9 | 2.23 | 1.86 | 2.10 | 0.01 | 1.15 | 1.22 | 1.10 | -0.01 | 1.488 | 0.388 | 42.82 | 6.2 |
| 11.0 | 2.18 | 1.90 | 2.10 | 0.02 | 1.14 | 1.08 | 1.04 | -0.03 | 1.481 | 0.367 | 40.91 | 5.8 |
| 11.1 | 2.10 | 1.93 | 2.08 | 0.04 | 1.11 | 1.04 | 1.01 | 0.00 | 1.471 | 0.358 | 40.27 | 5.6 |
| 11.2 | 2.12 | 1.97 | 2.10 | 0.02 | 1.01 | 0.98 | 0.94 | 0.01 | 1.473 | 0.331 | 37.58 | 5.4 |
| 11.3 | 2.17 | 1.99 | 2.18 | 0.02 | 1.02 | 0.95 | 0.93 | 0.00 | 1.490 | 0.324 | 37.06 | 5.5 |
| 11.4 | 2.16 | 2.07 | 2.20 | 0.03 | 1.02 | 0.88 | 0.97 | 0.01 | 1.498 | 0.320 | 36.98 | 5.5 |
| 11.5 | 2.17 | 2.16 | 2.22 | 0.01 | 0.99 | 0.92 | 0.97 | 0.03 | 1.512 | 0.317 | 36.96 | 5.7 |
| 11.6 | 2.22 | 2.21 | 2.24 | 0.00 | 0.97 | 0.97 | 1.00 | 0.01 | 1.525 | 0.321 | 37.78 | 5.8 |
| 11.7 | 2.26 | 2.22 | 2.22 | 0.01 | 0.99 | 1.04 | 1.00 | 0.01 | 1.531 | 0.330 | 39.18 | 6.0 |
| 11.8 | 2.31 | 2.18 | 2.28 | 0.00 | 0.97 | 1.04 | 0.95 | 0.03 | 1.536 | 0.321 | 38.42 | 6.0 |
| 11.9 | 2.47 | 2.22 | 2.38 | -0.02 | 1.05 | 1.01 | 1.01 | 0.02 | 1.569 | 0.327 | 39.46 | 6.4 |
| 12.0 | 2.42 | 2.30 | 2.41 | -0.03 | 1.24 | 1.05 | 1.08 | 0.01 | 1.582 | 0.354 | 43.07 | 6.8 |
| 12.1 | 2.35 | 2.34 | 2.46 | -0.03 | 1.24 | 1.15 | 1.19 | -0.03 | 1.589 | 0.375 | 46.01 | 7.1 |
| 12.2 | 2.40 | 2.29 | 2.41 | 0.03 | 1.25 | 1.22 | 1.28 | -0.03 | 1.588 | 0.395 | 48.82 | 7.3 |
| 12.5 | 2.46 | 2.43 | 2.48 | -0.01 | 1.52 | 1.36 | 1.47 | 0.02 | 1.629 | 0.445 | 56.42 | 8.4 |
| 13.0 | 1.77 | 1.76 | 1.74 | 0.04 | 1.88 | 1.85 | 1.87 | 0.00 | 1.470 | 0.635 | 83.63 | 9.6 |
| 13.5 | 1.24 | 1.42 | 1.22 | 0.02 | 1.30 | 1.27 | 1.44 | 0.01 | 1.255 | 0.532 | 72.84 | 6.5 |
| 14.0 | 1.50 | 1.57 | 1.55 | -0.03 | 0.92 | 0.91 | 0.91 | -0.01 | 1.291 | 0.354 | 50.20 | 3.9 |
| 14.5 | 1.91 | 1.95 | 1.94 | 0.00 | 1.03 | 1.04 | 1.06 | -0.02 | 1.437 | 0.363 | 53.34 | 5.3 |
| 15.0 | 1.78 | 1.66 | 1.73 | 0.01 | 1.51 | 1.57 | 1.58 | -0.01 | 1.422 | 0.547 | 83.15 | 7.7 |
| 15.5 | 1.57 | 1.53 | 1.55 | 0.02 | 1.25 | 1.20 | 1.24 | 0.02 | 1.327 | 0.462 | 72.63 | 5.7 |
| 16.0 | 1.66 | 1.83 | 1.72 | -0.02 | 1.11 | 1.17 | 1.11 | 0.00 | 1.381 | 0.409 | 66.35 | 5.4 |
| 16.5 | 1.88 | 1.71 | 1.69 | 0.03 | 1.36 | 1.39 | 1.45 | -0.04 | 1.415 | 0.494 | 82.68 | 6.9 |
| 17.0 | 1.45 | 1.56 | 1.56 | 0.01 | 1.38 | 1.61 | 1.48 | 0.02 | 1.351 | 0.551 | 94.99 | 7.3 |
| 17.5 | 1.39 | 1.06 | 1.31 | 0.00 | 1.32 | 1.38 | 1.42 | -0.01 | 1.248 | 0.550 | 97.50 | 6.9 |
| 18.0 | 1.24 | 1.33 | 1.27 | 0.00 | 1.25 | 1.11 | 1.19 | -0.02 | 1.229 | 0.480 | 87.63 | 5.5 |
| 18.5 | 1.22 | 1.33 | 1.28 | -0.01 | 1.13 | 1.16 | 1.13 | 0.00 | 1.223 | 0.467 | 87.52 | 5.2 |
| 19.0 | 1.28 | 1.24 | 1.24 | -0.02 | 1.20 | 1.18 | 1.04 | 0.01 | 1.213 | 0.470 | 90.49 | 5.2 |
| 19.5 | 1.22 | 1.27 | 1.31 | 0.00 | 1.03 | 1.02 | 1.06 | 0.01 | 1.205 | 0.430 | 84.98 | 4.5 |
| 20.0 | 1.40 | 1.37 | 1.34 | 0.00 | 0.88 | 0.90 | 0.91 | 0.00 | 1.227 | 0.364 | 73.85 | 3.6 |
| 20.5 | 1.68 | 1.61 | 1.60 | 0.01 | 0.86 | 0.90 | 0.93 | -0.01 | 1.321 | 0.340 | 70.71 | 4.0 |
| 21.0 | 1.96 | 1.82 | 1.87 | 0.00 | 1.03 | 0.92 | 1.00 | 0.00 | 1.415 | 0.348 | 73.99 | 4.9 |
| 21.5 | 2.11 | 2.30 | 2.06 | -0.02 | 1.97 | 1.80 | 1.90 | 0.02 | 1.585 | 0.597 | 130.05 | 9.9 |
| 22.0 | 1.92 | 1.81 | 1.87 | -0.03 | 2.46 | 2.14 | 2.29 | 0.00 | 1.554 | 0.739 | 164.88 | 12.1 |
| 22.5 | 0.87 | 0.91 | 0.99 | -0.01 | 1.52 | 1.63 | 1.72 | -0.01 | 1.183 | 0.688 | 156.90 | 9.7 |
| 23.0 | 1.92 | 2.30 | 1.81 | 0.01 | 1.58 | 1.62 | 1.39 | 0.01 | 1.506 | 0.508 | 118.34 | 7.9 |
| 23.5 | 2.10 | 2.35 | 2.19 | -0.09 | 2.22 | 2.54 | 2.35 | 0.00 | 1.652 | 0.718 | 170.93 | 12.4 |
| 24.0 | -1.80 | -2.29 | -1.80 | -0.05 | 5.66 | 5.01 | 5.30 | -0.01 | 1.362 | 1.954 | 475.37 | 42.1 |
| 24.5 | -1.48 | -1.23 | -1.28 | 0.01 | 1.66 | 1.31 | 1.49 | -0.09 | 0.577 | 1.289 | 320.09 | 44.5 |
| 25.0 | -0.28 | 0.58 | -0.19 | -0.02 | 0.95 | 1.13 | 1.00 | 0.02 | 0.729 | 0.704 | 178.42 | 18.5 |

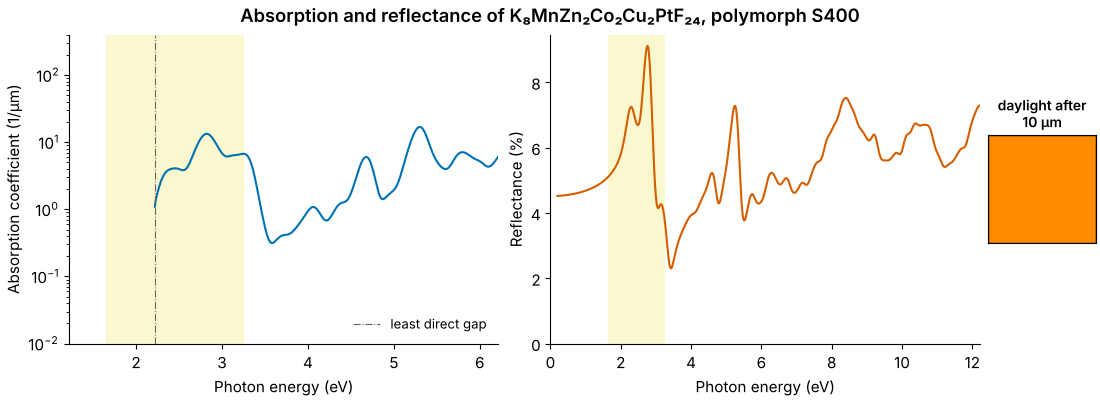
The absorption coefficient of the mean permittivity (left), and the reflectance face on as a mean over polarisations, smoothed by 0.05 eV (middle), moved up by 1.10 eV to HSE06's gap. Yellow marks the visible range. The square is the colour of daylight after 10 µm of the crystal, with no loss to reflection.

Daylight that has passed 10 µm of the crystal has the CIELAB coordinates L* 75, a* 52, b* 128, which is orange. With no shift it has L* 12, a* -28, b* -18, which is dark blue-green. Daylight and the eye are the CIE's standards, D65 and the observer of 1931.

These are the most prominent peaks of the mean ε₂ between bands below 12 eV, after smoothing by 0.1 eV. The shares are those of the transitions within 0.25 eV of each, by the shells on which they start and end.

| Energy (eV) | ε₂ | Largest shares |
| --- | --- | --- |
| 2.80 | 1.16 | Pt d → Cu d 30%, Mn d → Cu d 19% and F p → Cu d 18% |
| 4.66 | 0.27 | Co d → Pt d 38%, F p → Pt d 19% and Co d → F p 8% |
| 5.28 | 0.71 | F p → Pt d 18%, Co d → Pt d 15% and Pt d → Co d 10% |
| 6.78 | 0.44 | F p → Pt d 25% |
| 8.66 | 1.03 | F p → Co d 15% and F p → Pt s 12% |
| 10.76 | 1.18 | F p → Mn d 13%, F p → Pt s 9% and F p → Co d 8% |


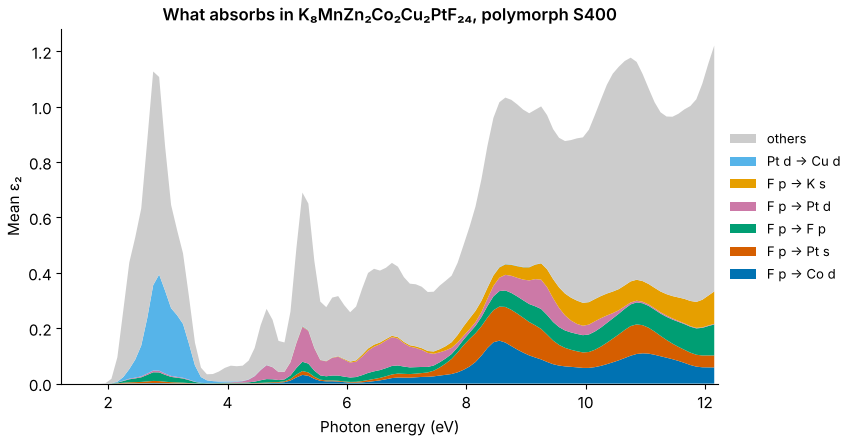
The mean ε₂, moved up by 1.10 eV to HSE06's gap, smoothed by 0.1 eV and split by the shells on which its transitions start and end. The shares are those at the coarser mesh's points, by the states' weights in the atoms' spheres.

#### Energy loss and films

A fast electron loses energy in proportion to −Im(1/ε), which peaks at a plasmon, where ε₁ passes through zero. A peak at which ε₁ stays far from zero comes from transitions between bands, and the main plasmon can lie above the range shown. Local fields, which are left out, move such peaks, and transitions above 30 eV count here only by their static part. The curve is highest near the end of its range, and isn't reliable there, since local fields can damp such a rise strongly and the calculated bands are running out.

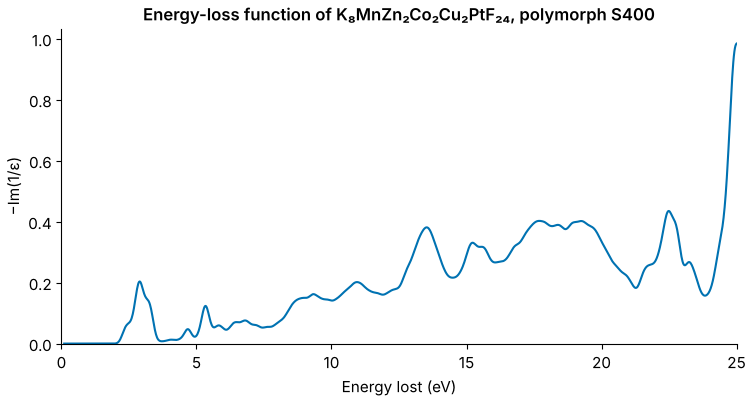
The loss function of the mean permittivity, as fast electrons would see it at small angles, moved up by 1.10 eV to HSE06's gap, smoothed by 0.1 eV.

| Peak (eV) | −Im(1/ε) | ε₁ there | ε₂ there |
| --- | --- | --- | --- |
| 2.90 | 0.20 | 1.74 | 1.03 |
| 13.52 | 0.38 | 1.29 | 1.31 |
| 17.70 | 0.40 | 1.23 | 1.28 |
| 22.48 | 0.43 | 0.88 | 1.68 |

A free-standing film of thickness d passes the share |(1 − r²) e^(iδ) / (1 − r² e^(2iδ))|² of the light, with r = (√ε − 1)/(√ε + 1) and δ = 2π √ε d/λ. The table gives it in %, for the mean permittivity.

| Wavelength (nm) | 50 nm | 200 nm | 1000 nm |
| --- | --- | --- | --- |
| 193 | 59.8 | 14.3 | 0.0 |
| 248 | 77.2 | 57.4 | 13.2 |
| 355 | 89.1 | 81.2 | 52.0 |
| 405 | 66.9 | 27.5 | 0.2 |
| 486 | 66.5 | 38.6 | 1.9 |
| 589 | 85.2 | 95.4 | 82.4 |
| 656 | 89.3 | 99.9 | 98.2 |
| 1064 | 96.0 | 83.7 | 98.9 |
| 1550 | 98.1 | 84.5 | 100.0 |
| 2500 | 99.3 | 91.1 | 91.8 |

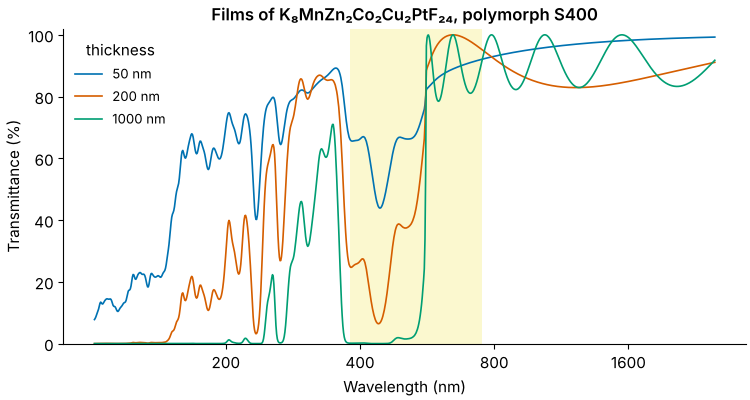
The transmittance of free-standing films of fine grains, with their interference fringes, moved up by 1.10 eV to HSE06's gap. Yellow marks the visible range.

#### Refractive index

Under the gap the principal indices are the roots of the tensor's eigenvalues, and the birefringence is the greatest less the least. The lattice's part, which lowers the index in the infrared, is left out.

| Wavelength (nm) | Least | Middle | Greatest | Mean | Birefringence |
| --- | --- | --- | --- | --- | --- |
| 589 | 1.517 | 1.708 | 1.772 | 1.666 | 0.255 |
| 656 | 1.511 | 1.640 | 1.679 | 1.610 | 0.168 |
| 1064 | 1.499 | 1.574 | 1.598 | 1.557 | 0.099 |
| 1550 | 1.496 | 1.562 | 1.583 | 1.547 | 0.087 |
| 2500 | 1.494 | 1.556 | 1.576 | 1.542 | 0.082 |
| 5000 | 1.493 | 1.554 | 1.573 | 1.540 | 0.080 |

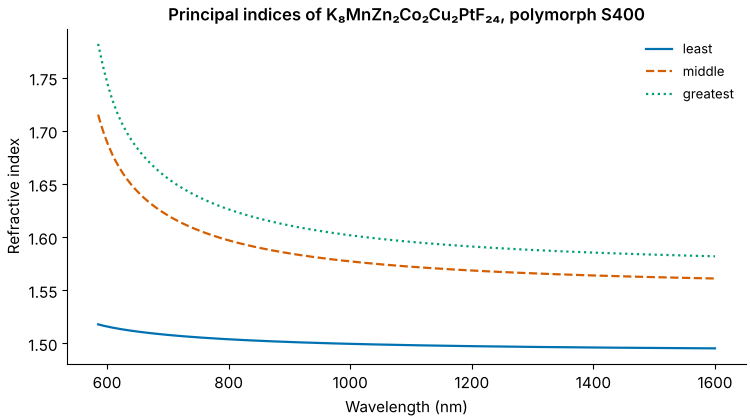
The three principal refractive indices where the crystal doesn't absorb by direct transitions, moved up by 1.10 eV to HSE06's gap. The lattice's part is left out.

Up to 1.66 eV the mean permittivity fits Sellmeier's form n² = 2.1035 + 0.2666 λ²/(λ² − 0.19373), with λ in µm, and misses by 1.4e-04 as a root mean square. From it come the group index, n − λ dn/dλ, and the dispersion of the group velocity, λ³/(2πc²) d²n/dλ². The lattice's part, which turns the dispersion negative in the infrared, is left out.

| Wavelength (nm) | Index | Group index | Dispersion (fs²/mm) |
| --- | --- | --- | --- |
| 1064 | 1.557 | 1.600 | 305 |
| 1550 | 1.547 | 1.564 | 151 |
| 2500 | 1.542 | 1.548 | 79 |

#### As a solar absorber

A film of thickness d with a mirror behind it absorbs the share 1 − exp(−2αd) of each energy in the standard spectrum AM1.5G (ASTM G173, 1000 W/m²), which gives its short-circuit current J. Its dark current is taken as the emission of a perfect absorber with its gap of 2.1850 eV, without spin–orbit coupling, at 300 K: J₀ = 2πq (kT)³ (x² + 2x + 2) exp(−x)/(h³c²) = 3.93e-31 mA/cm², with q the electron's charge and x the gap over kT. So a weak edge lowers the current, and isn't allowed to raise the open-circuit voltage, V = kT ln(J/J₀ + 1)/q. The efficiency is the greatest power on the diode's curve, J × V × the fill factor, over the sunlight's. All the sunlight above the gap would give 10.9 mA/cm² and 18.9%, which is Shockley and Queisser's limit. Defects, reflection and transport are left out.

| Thickness (nm) | J (mA/cm²) | Share of the light above the gap (%) | V (V) | Fill factor | Efficiency (%) |
| --- | --- | --- | --- | --- | --- |
| 50 | 3.96 | 36 | 1.845 | 0.927 | 6.8 |
| 100 | 6.07 | 56 | 1.857 | 0.927 | 10.4 |
| 200 | 8.09 | 74 | 1.864 | 0.928 | 14.0 |
| 500 | 9.65 | 89 | 1.869 | 0.928 | 16.7 |
| 1000 | 10.05 | 92 | 1.870 | 0.928 | 17.4 |
| 2000 | 10.22 | 94 | 1.870 | 0.928 | 17.7 |
| 5000 | 10.30 | 95 | 1.870 | 0.928 | 17.9 |

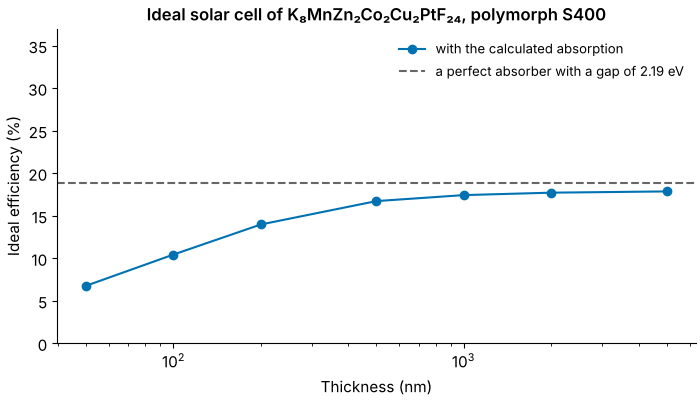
An ideal solar cell's efficiency against the film's thickness, with two passes of the light and a perfect absorber's dark current.

#### Error bars

Each value was found again from the coarser mesh's spectrum, and with the gap raised by its own error bar. Its error bar is the root of the sum of the two changes' squares. That covers the sampling of the Brillouin zone alone. The last column has each value with r²SCAN+rVV10+U's own gap, and so shows how much it hangs on the functional. Neither covers excitons, local fields or the lattice's motion.

|  | Finer mesh | Coarser mesh | Gap raised by its error bar | ± | Shifted by 1.35 eV | With no shift |
| --- | --- | --- | --- | --- | --- | --- |
| Mean electronic permittivity after the shift | 2.370 | 2.369 | 2.366 | 0.004 | 2.333 | 2.612 |
| Least principal permittivity | 2.229 | 2.231 | 2.226 | 0.003 | 2.204 | 2.362 |
| Greatest principal permittivity | 2.470 | 2.468 | 2.466 | 0.005 | 2.425 | 2.790 |
| Mean index at 589 nm | 1.6659 | 1.6590 | 1.6556 | 0.0125 | 1.5996 | – |
| Birefringence at 589 nm without local fields | 0.2548 | 0.2471 | 0.2390 | 0.0175 | 0.1615 | – |
| Energy at which absorption first reaches 1 per µm (eV) | 2.218 | 2.222 | 2.253 | 0.035 | 2.459 | 1.155 |
| Absorption 0.5 eV above the least direct gap (1/µm) | 9.44 | 8.79 | 9.52 | 0.66 | 10.31 | 5.51 |
| Absorption 1 eV above the least direct gap (1/µm) | 6.63 | 5.24 | 6.68 | 1.39 | 7.16 | 4.25 |
| Ideal solar efficiency of a 500 nm film (%) | 16.73 | 16.58 | 16.18 | 0.57 | 12.51 | 25.38 |
| Ideal solar efficiency of a 2 µm film (%) | 17.72 | 17.68 | 17.18 | 0.54 | 13.05 | 30.45 |
| Solar limit of a perfect absorber with the same gap (%) | 18.90 | 18.90 | 18.40 | 0.49 | 14.00 | 32.34 |
| Reflectance at 589 nm (%) | 6.27 | 6.17 | 6.13 | 0.18 | 5.34 | 4.38 |

The error bar of HSE06's gaps is the 0.0236 eV between its two meshes, and covers the mesh alone.

#### Limits

The r²SCAN+U run that starts HSE06 has a gap of 1.20 eV, against the spectrum's 1.08. It may have filled other orbitals of the open shell, or missed an edge's k-point, so what rests on it is uncertain by about that difference.

The shift rests on HSE06. Another hybrid can give another gap, which the error bars don't cover.

Local fields differ between the axes, so they can change the birefringence by far more than its error bar here. A self-consistent response to a field includes them, and this spectrum doesn't.

Gaussians at a few k-points give the absorption just above the edge as separate bumps, and what they spill under the least direct gap is cut from ε₂ but kept in ε₁. So the onset and any thin film's efficiency are rough.

Transitions within an open shell (d–d or f–f), which are weak but can set a crystal's colour, aren't described by independent electrons. Nor are the multiplets and the pull of a hole left in such a shell, so an edge that starts on one is rough.



Further known sources of error: the limited number of empty bands.

## Carrier masses

The bands are VASP's, in r²SCAN, with a Hubbard U where the polymorph has one.

### Carrier masses of K8MnZn2Co2Cu2PtF24 (S400)

State S1278 stands for the polymorph. Values are also given for S400, which has no share of its own.

### Ordering S1278

#### The bands

The cell, in Å, is the one relaxed in r²SCAN+rVV10, with 40 atoms. Tensors below are in its Cartesian frame, directions in square brackets are the nearest short multiples of its vectors, within 8°, and k-points are fractions of its reciprocal vectors.

```
    0.0000     8.2473     0.0000
   -4.0567     0.0000     8.1330
    8.0869    -4.1237     0.0036
```

The density was found in r²SCAN+U without spin–orbit coupling, in VASP, with plane waves to 500 eV on a 4×3×4 mesh. rVV10, which serves the forces, is left out. U − J is 2.1 eV on Mn d, as fixed by matching HSE06's moment in this compound; 2.8 eV on Co d, as fixed by matching HSE06's moment in this compound; 3.3 eV on Cu d, as fixed by matching HSE06's moment in this compound. The moments were started opposed, as in the lowest of the calculated orders that fit this cell, and the cell ended with 5.0 μB. That state is kept at every temperature. That parts the two spins' edges by 361 meV for holes and 703 meV for electrons. Once heat disorders the moments both spins would count alike, which can double a band's effective density of states and add up to (k/e) ln 2 to the size of its Seebeck coefficient.

VASP printed these iterations, with the energy, its change and the residuals:

```
       N       E                     dE             d eps       ncg     rms          rms(c)
DAV:   1     0.108522593803E+05    0.10852E+05   -0.14614E+05 18465   0.263E+03
DAV:   2     0.300003359877E+04   -0.78522E+04   -0.74139E+04 20245   0.114E+03
DAV:   3     0.330111137220E+03   -0.26699E+04   -0.25173E+04 28490   0.745E+02
DAV:   4    -0.359496858202E+03   -0.68961E+03   -0.63874E+03 30575   0.413E+02
DAV:   5    -0.499924294581E+03   -0.14043E+03   -0.13501E+03 30580   0.234E+02
DAV:   6    -0.530261649729E+03   -0.30337E+02   -0.29204E+02 30310   0.114E+02    0.699E+01
DAV:   7    -0.377520794004E+03    0.15274E+03   -0.28567E+02 28250   0.139E+02    0.569E+01
DAV:   8    -0.377602003295E+03   -0.81209E-01   -0.95639E+01 28720   0.148E+02    0.497E+01
DAV:   9    -0.371219107489E+03    0.63829E+01   -0.63253E+01 30030   0.638E+01    0.280E+01
DAV:  10    -0.374590258969E+03   -0.33712E+01   -0.13832E+01 28630   0.630E+01    0.416E+01
DAV:  11    -0.372883208812E+03    0.17071E+01   -0.80582E+00 28900   0.384E+01    0.247E+01
DAV:  12    -0.373336398380E+03   -0.45319E+00   -0.26163E+00 29150   0.259E+01    0.172E+01
DAV:  13    -0.375190762146E+03   -0.18544E+01   -0.15596E+00 29110   0.233E+01    0.131E+01
DAV:  14    -0.375934480048E+03   -0.74372E+00   -0.16158E+00 29240   0.264E+01    0.659E+00
DAV:  15    -0.376026898703E+03   -0.92419E-01   -0.65565E-01 30210   0.131E+01    0.314E+00
DAV:  16    -0.376285815433E+03   -0.25892E+00   -0.19772E-01 29290   0.111E+01    0.118E+00
DAV:  17    -0.376295076928E+03   -0.92615E-02   -0.74408E-02 30170   0.341E+00    0.826E-01
DAV:  18    -0.376295115260E+03   -0.38332E-04   -0.18308E-02 30140   0.262E+00    0.576E-01
DAV:  19    -0.376292286331E+03    0.28289E-02   -0.16728E-02 29570   0.299E+00    0.344E-01
DAV:  20    -0.376292803219E+03   -0.51689E-03   -0.82401E-03 29290   0.117E+00    0.214E-01
DAV:  21    -0.376292885359E+03   -0.82140E-04   -0.17950E-03 26090   0.436E-01    0.177E-01
DAV:  22    -0.376292977325E+03   -0.91966E-04   -0.70455E-04 15160   0.565E-01    0.131E-01
DAV:  23    -0.376293105915E+03   -0.12859E-03   -0.77967E-04 18190   0.441E-01    0.891E-02
DAV:  24    -0.376293223255E+03   -0.11734E-03   -0.51000E-04 14840   0.432E-01    0.641E-02
DAV:  25    -0.376293397912E+03   -0.17466E-03   -0.83123E-04 17440   0.287E-01    0.476E-02
DAV:  26    -0.376293462918E+03   -0.65006E-04   -0.21548E-04 13040   0.164E-01    0.416E-02
DAV:  27    -0.376293563582E+03   -0.10066E-03   -0.20449E-04 12830   0.190E-01    0.363E-02
DAV:  28    -0.376293715285E+03   -0.15170E-03   -0.47093E-04 13510   0.257E-01    0.379E-02
DAV:  29    -0.376293769408E+03   -0.54123E-04   -0.19963E-04 12650   0.153E-01    0.365E-02
DAV:  30    -0.376293889996E+03   -0.12059E-03   -0.46757E-04 13050   0.225E-01    0.325E-02
DAV:  31    -0.376293970413E+03   -0.80417E-04   -0.30917E-04 12600   0.145E-01    0.286E-02
DAV:  32    -0.376294014429E+03   -0.44016E-04   -0.20661E-04 13290   0.114E-01    0.255E-02
DAV:  33    -0.376294050627E+03   -0.36199E-04   -0.12257E-04 11620   0.105E-01    0.262E-02
DAV:  34    -0.376294053614E+03   -0.29869E-05   -0.53059E-05 11610   0.780E-02
   1 F= -.37629405E+03 E0= -.37629405E+03  d E =-.385259E-22  mag=     4.9997
```

Transport needs the bands' slopes within a few kT of each edge, which a uniform mesh smooths over where a valley is narrow. So the levels were found on a 6×6×6 mesh. No band bends sharply enough near an edge to need a finer spacing there. The mesh has 68 distinct k-points. 10 valence and 4 conduction levels come within 1.2 eV of the edges, and BoltzTraP2 fitted each by a Fourier series that reaches 90 Å in real space. The density, the levels and the fit took 3380 s on 60 CPUs (Intel Xeon).

These are the levels in eV that VASP returned at those k-points, beginning with the nearest to either edge. V1 is the highest valence level and C1 the lowest conduction level.

| k | V3 | V2 | V1 | C1 | C2 | C3 |
| --- | --- | --- | --- | --- | --- | --- |
| (0, 0.5, 0) | 2.8374 | 2.9537 | 3.0049 | 4.3516 | 4.9233 | 5.0834 |
| (0, 0.5, 0.5) | 2.8449 | 2.9996 | 3.2062 | 4.3919 | 4.9292 | 5.1338 |
| (0, 0.333, 0.5) | 2.8448 | 3.0055 | 3.2008 | 4.4228 | 4.8919 | 5.1225 |
| (0.167, 0.5, 0) | 2.8352 | 2.9677 | 2.9880 | 4.3585 | 4.9238 | 5.0932 |
| (0, 0.5, 0.167) | 2.8391 | 3.0014 | 3.0460 | 4.3617 | 4.9241 | 5.0985 |
| (0, 0.167, 0.5) | 2.8447 | 3.0075 | 3.1902 | 4.5018 | 4.7974 | 5.0998 |
| (0.333, 0.5, −0.167) | 2.8298 | 2.8871 | 2.9881 | 4.3692 | 4.9244 | 5.1045 |
| (0, 0, 0.5) | 2.8447 | 3.0044 | 3.1851 | 4.5688 | 4.7213 | 5.0885 |
| (0.167, 0.5, 0.167) | 2.8379 | 2.9800 | 3.0845 | 4.3745 | 4.9252 | 5.1135 |
| (0.333, 0.5, 0) | 2.8307 | 2.9002 | 3.0200 | 4.3747 | 4.9244 | 5.1105 |
| (0, 0.333, 0) | 2.8374 | 2.9581 | 3.0034 | 4.3800 | 4.8829 | 5.0773 |
| (0, 0.5, 0.333) | 2.8430 | 3.0013 | 3.1630 | 4.3820 | 4.9270 | 5.1237 |
| (0.5, 0.5, 0) | 2.8285 | 2.8468 | 3.0351 | 4.3840 | 4.9248 | 5.1160 |
| (0.5, 0.5, 0.167) | 2.8284 | 2.8469 | 3.0261 | 4.3847 | 4.9252 | 5.1164 |
| (0.167, 0.333, 0) | 2.8352 | 2.9537 | 2.9926 | 4.3857 | 4.8874 | 5.0856 |
| (0.333, 0.5, 0.167) | 2.8325 | 2.9091 | 3.0700 | 4.3867 | 4.9257 | 5.1206 |
| (0.167, 0.333, −0.167) | 2.8352 | 2.9738 | 2.9916 | 4.3877 | 4.8809 | 5.0865 |
| (0, 0.333, 0.167) | 2.8391 | 3.0040 | 3.0296 | 4.3885 | 4.8909 | 5.0899 |
| (0.167, 0.5, 0.333) | 2.8406 | 2.9778 | 3.1579 | 4.3906 | 4.9280 | 5.1294 |
| (0, 0.333, −0.167) | 2.8392 | 2.9979 | 3.0573 | 4.3923 | 4.8789 | 5.0919 |
| (0.333, 0.5, 0.333) | 2.8334 | 2.9106 | 3.0869 | 4.3931 | 4.9270 | 5.1246 |
| (0, 0.333, −0.333) | 2.8429 | 2.9999 | 3.1635 | 4.4137 | 4.8843 | 5.1142 |
| (0.333, 0.333, −0.167) | 2.8297 | 2.8868 | 2.9915 | 4.3966 | 4.8856 | 5.0958 |
| (0.167, 0.333, 0.167) | 2.8378 | 2.9790 | 3.0749 | 4.4010 | 4.8932 | 5.1035 |
| (0.333, 0.333, 0) | 2.8306 | 2.8923 | 3.0170 | 4.4011 | 4.8902 | 5.1010 |
| (0.167, 0.333, 0.5) | 2.8406 | 2.9779 | 3.1558 | 4.4217 | 4.8884 | 5.1187 |
| (0.333, 0.333, −0.333) | 2.8307 | 2.9017 | 3.0249 | 4.4034 | 4.8833 | 5.1012 |
| (0, 0.167, −0.333) | 2.8428 | 3.0032 | 3.1533 | 4.4992 | 4.7837 | 5.0928 |
| (0.167, 0.333, 0.333) | 2.8406 | 2.9815 | 3.1529 | 4.4195 | 4.8934 | 5.1181 |
| (0.167, 0.333, −0.333) | 2.8379 | 2.9767 | 3.0894 | 4.4054 | 4.8815 | 5.1050 |
| (0, 0.333, 0.333) | 2.8429 | 3.0079 | 3.1514 | 4.4099 | 4.8946 | 5.1126 |
| (0.167, 0.167, 0.5) | 2.8406 | 2.9771 | 3.1489 | 4.5028 | 4.7919 | 5.0963 |
| (0.5, 0.333, 0) | 2.8285 | 2.8458 | 3.0343 | 4.4112 | 4.8881 | 5.1055 |
| (0.5, 0.333, 0.167) | 2.8284 | 2.8463 | 3.0311 | 4.4117 | 4.8878 | 5.1056 |
| (0.167, 0.167, 0.333) | 2.8406 | 2.9771 | 3.1461 | 4.4943 | 4.8015 | 5.0960 |
| (0.5, 0.333, 0.333) | 2.8284 | 2.8453 | 3.0250 | 4.4123 | 4.8884 | 5.1059 |
| (0.333, 0.333, 0.167) | 2.8325 | 2.9048 | 3.0700 | 4.4133 | 4.8918 | 5.1097 |
| (0.167, 0, 0.333) | 2.8406 | 2.9727 | 3.1441 | 4.5650 | 4.7211 | 5.0849 |
| (0, 0, 0.333) | 2.8428 | 3.0002 | 3.1427 | 4.5638 | 4.7125 | 5.0816 |
| (0.333, 0.333, 0.5) | 2.8325 | 2.9074 | 3.0689 | 4.4164 | 4.8861 | 5.1102 |
| (0, 0.167, 0.333) | 2.8429 | 3.0037 | 3.1412 | 4.4849 | 4.8020 | 5.0919 |
| (0.333, 0.333, 0.333) | 2.8334 | 2.9084 | 3.0878 | 4.4218 | 4.8902 | 5.1136 |
| (0, 0.167, 0) | 2.8374 | 2.9672 | 3.0061 | 4.4626 | 4.7777 | 5.0627 |
| (0.167, 0.167, 0) | 2.8351 | 2.9459 | 3.0029 | 4.4649 | 4.7863 | 5.0694 |
| (0, 0.167, 0.167) | 2.8391 | 2.9864 | 3.0380 | 4.4662 | 4.7924 | 5.0733 |
| (0.333, 0, 0.333) | 2.8334 | 2.8955 | 3.0897 | 4.5585 | 4.7253 | 5.0797 |
| (0.333, 0.167, 0.333) | 2.8334 | 2.9009 | 3.0892 | 4.4963 | 4.7975 | 5.0911 |
| (0.167, 0.167, −0.167) | 2.8352 | 2.9694 | 3.0034 | 4.4709 | 4.7764 | 5.0699 |
| (0.167, 0.167, −0.333) | 2.8379 | 2.9732 | 3.0862 | 4.4906 | 4.7798 | 5.0848 |
| (0.333, 0.167, −0.167) | 2.8298 | 2.8881 | 3.0003 | 4.4743 | 4.7864 | 5.0766 |
| (0.167, 0.167, 0.167) | 2.8379 | 2.9677 | 3.0720 | 4.4760 | 4.7993 | 5.0842 |
| (0.333, 0.167, 0) | 2.8307 | 2.8851 | 3.0184 | 4.4765 | 4.7951 | 5.0811 |
| (0, 0.167, −0.167) | 2.8392 | 2.9986 | 3.0570 | 4.4787 | 4.7736 | 5.0744 |
| (0.167, 0, 0.167) | 2.8379 | 2.9650 | 3.0784 | 4.5572 | 4.7069 | 5.0742 |
| (0.333, 0.167, −0.333) | 2.8307 | 2.8979 | 3.0277 | 4.4833 | 4.7844 | 5.0810 |
| (0.5, 0.167, 0.167) | 2.8284 | 2.8447 | 3.0355 | 4.4855 | 4.7940 | 5.0836 |
| (0.333, 0.167, 0.167) | 2.8325 | 2.8955 | 3.0683 | 4.4859 | 4.8007 | 5.0882 |
| (0.5, 0.167, 0) | 2.8285 | 2.8429 | 3.0317 | 4.4865 | 4.7945 | 5.0840 |
| (0.5, 0.167, 0.333) | 2.8284 | 2.8425 | 3.0287 | 4.4874 | 4.7938 | 5.0840 |
| (0.333, 0.167, 0.5) | 2.8325 | 2.9007 | 3.0675 | 4.4960 | 4.7899 | 5.0884 |
| (0.333, 0, 0.167) | 2.8325 | 2.8929 | 3.0667 | 4.5575 | 4.7198 | 5.0772 |
| (0, 0, 0.167) | 2.8392 | 2.9874 | 3.0513 | 4.5518 | 4.6942 | 5.0645 |
| (0.5, 0, 0.167) | 2.8284 | 2.8427 | 3.0342 | 4.5515 | 4.7188 | 5.0726 |
| (0.5, 0, 0) | 2.8284 | 2.8399 | 3.0299 | 4.5540 | 4.7182 | 5.0729 |
| (0.333, 0, 0) | 2.8307 | 2.8894 | 3.0241 | 4.5514 | 4.7090 | 5.0705 |
| (0, 0, 0) | 2.8374 | 2.9721 | 3.0099 | 4.5447 | 4.6849 | 5.0542 |
| (0.333, 0, −0.167) | 2.8298 | 2.8897 | 3.0055 | 4.5463 | 4.7041 | 5.0664 |
| (0.167, 0, 0) | 2.8351 | 2.9556 | 3.0099 | 4.5468 | 4.6924 | 5.0605 |

BoltzTraP2 returned 3.2061 eV for the valence band's top and 4.3517 eV for the conduction band's bottom. Their difference is a gap of 1.146 eV, against 0.162 eV in the run that relaxed the cell, which had rVV10 and other settings, and no Hubbard term. The gap is left as it is, with no hybrid's correction.

A series can swing between its points, so 40 further k-points beside the edges were calculated and kept out of the fit:

| k | V1 calculated | V1 fitted | C1 calculated | C1 fitted |
| --- | --- | --- | --- | --- |
| (−0.005, −0.005, −0.483) | 3.1848 | 3.1848 | 4.5686 | 4.5686 |
| (0.026, −0.028, 0.482) | 3.1844 | 3.1844 | 4.5660 | 4.5663 |
| (0.016, 0.079, 0.452) | 3.1828 | 3.1833 | 4.5454 | 4.5479 |
| (0.068, 0.021, 0.373) | 3.1657 | 3.1660 | 4.5633 | 4.5639 |
| (−0.005, 0.162, −0.483) | 3.1899 | 3.1899 | 4.5051 | 4.5053 |
| (0.026, 0.139, 0.482) | 3.1878 | 3.1878 | 4.5167 | 4.5177 |
| (0.016, 0.246, 0.452) | 3.1910 | 3.1914 | 4.4582 | 4.4567 |
| (0.068, 0.188, 0.373) | 3.1691 | 3.1698 | 4.4825 | 4.4820 |
| (−0.005, 0.329, −0.483) | 3.2005 | 3.2006 | 4.4246 | 4.4245 |
| (0.026, 0.306, 0.482) | 3.1979 | 3.1980 | 4.4331 | 4.4327 |
| (0.016, 0.412, 0.452) | 3.2011 | 3.2012 | 4.3999 | 4.4003 |
| (0.068, 0.354, 0.373) | 3.1796 | 3.1800 | 4.4114 | 4.4116 |
| (−0.005, 0.329, −0.317) | 3.1565 | 3.1562 | 4.4139 | 4.4138 |
| (0.026, 0.306, −0.351) | 3.1634 | 3.1634 | 4.4253 | 4.4248 |
| (0.016, 0.412, −0.381) | 3.1817 | 3.1820 | 4.3949 | 4.3953 |
| (0.068, 0.354, −0.46) | 3.1887 | 3.1889 | 4.4143 | 4.4145 |
| (−0.005, 0.495, 0.017) | 3.0049 | 3.0049 | 4.3517 | 4.3517 |
| (0.026, 0.472, −0.018) | 3.0042 | 3.0031 | 4.3524 | 4.3526 |
| (0.016, −0.421, −0.048) | 3.0042 | 3.0027 | 4.3584 | 4.3590 |
| (0.068, −0.479, −0.127) | 3.0016 | 3.0061 | 4.3560 | 4.3562 |
| (−0.005, 0.495, 0.183) | 3.0567 | 3.0550 | 4.3633 | 4.3633 |
| (0.026, 0.472, 0.149) | 3.0388 | 3.0399 | 4.3619 | 4.3620 |
| (0.016, −0.421, 0.119) | 3.0247 | 3.0294 | 4.3646 | 4.3651 |
| (0.068, −0.479, 0.04) | 3.0013 | 3.0027 | 4.3549 | 4.3551 |
| (−0.005, 0.495, −0.483) | 3.2060 | 3.2059 | 4.3918 | 4.3919 |
| (0.026, 0.472, 0.482) | 3.2050 | 3.2050 | 4.3928 | 4.3929 |
| (0.016, −0.421, 0.452) | 3.2027 | 3.2028 | 4.3985 | 4.3988 |
| (0.068, −0.479, 0.373) | 3.1865 | 3.1865 | 4.3894 | 4.3895 |
| (0.162, 0.495, 0.017) | 2.9910 | 2.9931 | 4.3592 | 4.3592 |
| (0.193, 0.472, −0.018) | 2.9870 | 2.9850 | 4.3604 | 4.3605 |
| (0.183, −0.421, −0.048) | 2.9833 | 2.9791 | 4.3641 | 4.3646 |
| (0.235, −0.479, −0.127) | 2.9803 | 2.9756 | 4.3610 | 4.3612 |
| (0.162, 0.495, 0.183) | 3.0943 | 3.0946 | 4.3760 | 4.3760 |
| (0.193, 0.472, 0.149) | 3.0737 | 3.0743 | 4.3755 | 4.3755 |
| (0.183, −0.421, 0.119) | 3.0592 | 3.0576 | 4.3776 | 4.3779 |
| (0.235, −0.479, 0.04) | 3.0183 | 3.0168 | 4.3683 | 4.3685 |
| (0.329, 0.495, −0.15) | 2.9877 | 2.9875 | 4.3688 | 4.3688 |
| (0.359, 0.472, −0.184) | 2.9920 | 2.9930 | 4.3725 | 4.3726 |
| (0.349, −0.421, −0.215) | 2.9921 | 2.9928 | 4.3772 | 4.3776 |
| (0.401, −0.479, −0.294) | 3.0070 | 3.0075 | 4.3774 | 4.3775 |

Over all the bands, weighted by how near each level is to its edge, the root mean square miss is 0.8 meV. The series doesn't overshoot the calculated edges.

#### Valleys and band edges

A valley is a minimum of a band's distance from the gap. Minima with a barrier of under 15 meV between them count as one valley, which is placed at a point of symmetry if it holds one, and its depth is that of its lowest point. These lie within 0.3 eV of their edge. Copies are those that symmetry makes, less any that are joined in that way, and more copies or bands hold more carriers at the same energy. Each band here holds one electron to a cell, since the two spins are counted apart.

| Carriers | k | Depth (eV) | Copies | Bands |
| --- | --- | --- | --- | --- |
| holes | (0, 0.5, 0.5) | 0.000 | 1 | 1 |
| holes | (0, 0, 0.5) | 0.193 | 1 | 1 |
| electrons | (0, 0.5, 0) | 0.000 | 1 | 1 |

The highest valence band is 0.22 eV wide among the calculated points, and the lowest conduction band 0.22 eV.

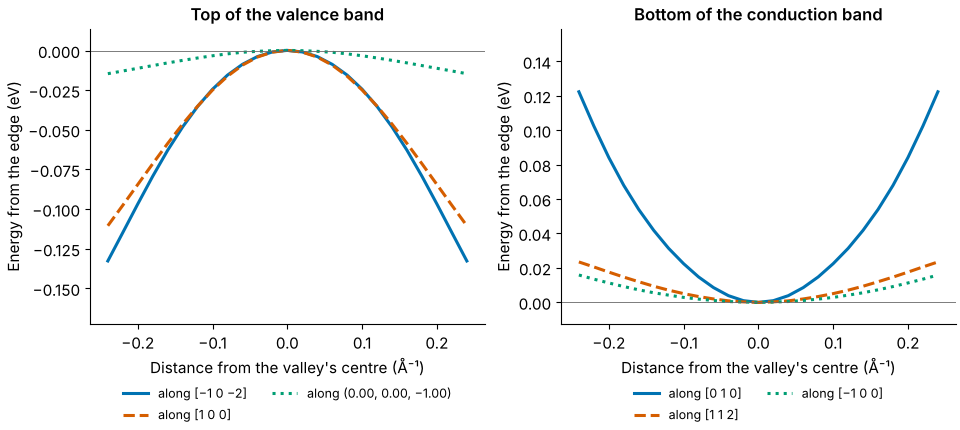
The interpolated bands of state S1278 of K8MnZn2Co2Cu2PtF24 (S400) near each edge, in r²SCAN+U, along the three principal axes of that side's conductivity. Thick lines are the band at the edge, and thin ones any of the next three that come into view. The two panels have their own scales.

The band at the holes' edge, in eV from that edge, through k = (0, 0.5, 0.5):

| Distance (Å⁻¹) | Along [−1 0 −2] | Along [1 0 0] | Along (0.00, 0.00, −1.00) |
| --- | --- | --- | --- |
| −0.24 | −0.1327 | −0.1105 | −0.0146 |
| −0.22 | −0.1148 | −0.0976 | −0.0129 |
| −0.20 | −0.0968 | −0.0845 | −0.0112 |
| −0.18 | −0.0793 | −0.0714 | −0.0095 |
| −0.16 | −0.0629 | −0.0586 | −0.0078 |
| −0.14 | −0.0482 | −0.0464 | −0.0062 |
| −0.12 | −0.0353 | −0.0351 | −0.0047 |
| −0.10 | −0.0244 | −0.0249 | −0.0033 |
| −0.08 | −0.0155 | −0.0162 | −0.0021 |
| −0.06 | −0.0087 | −0.0092 | −0.0011 |
| −0.04 | −0.0038 | −0.0041 | −0.0005 |
| −0.02 | −0.0009 | −0.0010 | −0.0001 |
| 0.00 | 0.0001 | 0.0001 | 0.0001 |
| 0.02 | −0.0009 | −0.0010 | −0.0001 |
| 0.04 | −0.0038 | −0.0041 | −0.0005 |
| 0.06 | −0.0087 | −0.0092 | −0.0011 |
| 0.08 | −0.0155 | −0.0162 | −0.0021 |
| 0.10 | −0.0244 | −0.0249 | −0.0033 |
| 0.12 | −0.0353 | −0.0351 | −0.0047 |
| 0.14 | −0.0482 | −0.0464 | −0.0062 |
| 0.16 | −0.0629 | −0.0586 | −0.0078 |
| 0.18 | −0.0793 | −0.0714 | −0.0095 |
| 0.20 | −0.0968 | −0.0845 | −0.0112 |
| 0.22 | −0.1148 | −0.0976 | −0.0129 |
| 0.24 | −0.1327 | −0.1105 | −0.0146 |

Its rise is its mean move away from the gap at ±0.04 Å⁻¹, and a parabola has m/mₑ = 3.81 eV Å² × k² over that rise. These masses are the fitted series' at this one point, and the next section's average over all the warm carriers. A rise that is smaller than the fit's miss of 0.8 meV gives only a rough one.

| Along | Rise (meV) | Mass (mₑ) |
| --- | --- | --- |
| [−1 0 −2] | 3.90 | 1.6 |
| [1 0 0] | 4.20 | 1.5 |
| (0.00, 0.00, −1.00) | 0.60 | 10 |

The band at the electrons' edge, in eV from that edge, through k = (0, 0.5, 0):

| Distance (Å⁻¹) | Along [0 1 0] | Along [1 1 2] | Along [−1 0 0] |
| --- | --- | --- | --- |
| −0.24 | 0.1223 | 0.0234 | 0.0158 |
| −0.22 | 0.1024 | 0.0205 | 0.0134 |
| −0.20 | 0.0841 | 0.0175 | 0.0112 |
| −0.18 | 0.0679 | 0.0146 | 0.0091 |
| −0.16 | 0.0539 | 0.0119 | 0.0072 |
| −0.14 | 0.0418 | 0.0093 | 0.0055 |
| −0.12 | 0.0313 | 0.0070 | 0.0041 |
| −0.10 | 0.0224 | 0.0050 | 0.0028 |
| −0.08 | 0.0147 | 0.0033 | 0.0018 |
| −0.06 | 0.0085 | 0.0019 | 0.0010 |
| −0.04 | 0.0038 | 0.0008 | 0.0004 |
| −0.02 | 0.0009 | 0.0002 | 0.0001 |
| 0.00 | −0.0001 | −0.0001 | −0.0001 |
| 0.02 | 0.0009 | 0.0002 | 0.0001 |
| 0.04 | 0.0038 | 0.0008 | 0.0004 |
| 0.06 | 0.0085 | 0.0019 | 0.0010 |
| 0.08 | 0.0147 | 0.0033 | 0.0018 |
| 0.10 | 0.0224 | 0.0050 | 0.0028 |
| 0.12 | 0.0313 | 0.0070 | 0.0041 |
| 0.14 | 0.0418 | 0.0093 | 0.0055 |
| 0.16 | 0.0539 | 0.0119 | 0.0072 |
| 0.18 | 0.0679 | 0.0146 | 0.0091 |
| 0.20 | 0.0841 | 0.0175 | 0.0112 |
| 0.22 | 0.1024 | 0.0205 | 0.0134 |
| 0.24 | 0.1223 | 0.0234 | 0.0158 |

Its rises and masses are found in the same way. A rise that is smaller than the fit's miss gives only a rough mass.

| Along | Rise (meV) | Mass (mₑ) |
| --- | --- | --- |
| [0 1 0] | 3.90 | 1.6 |
| [1 1 2] | 0.90 | 6.8 |
| [−1 0 0] | 0.50 | 12 |

#### Effective masses

The mass that counts for conduction averages over every valley and band that the carriers occupy. With one time τ between collisions, σ = ne²τ/m, so the calculated σ/τ and n give the tensor 1/m without any knowledge of τ.

For holes at 300 K, BoltzTraP2 returned these densities and conductivities, with σ/τ in 10¹⁶ S/(m s):

| Fermi level into the band (eV) | Holes per cm³ | xx | xy | xz | yy | yz | zz |
| --- | --- | --- | --- | --- | --- | --- | --- |
| −0.230 | 1.07×10¹⁶ | 0.0181 | 0.0000 | 0.0000 | 0.0141 | 0.0000 | 0.0005 |
| −0.210 | 2.32×10¹⁶ | 0.0392 | 0.0000 | 0.0001 | 0.0307 | 0.0000 | 0.0010 |
| −0.190 | 5.02×10¹⁶ | 0.0850 | 0.0000 | 0.0002 | 0.0665 | 0.0000 | 0.0022 |
| −0.170 | 1.09×10¹⁷ | 0.1842 | 0.0000 | 0.0005 | 0.1441 | 0.0000 | 0.0047 |
| −0.150 | 2.36×10¹⁷ | 0.3990 | 0.0000 | 0.0011 | 0.3122 | 0.0000 | 0.0103 |
| −0.130 | 5.10×10¹⁷ | 0.8638 | 0.0000 | 0.0024 | 0.6757 | 0.0000 | 0.0222 |
| −0.110 | 1.10×10¹⁸ | 1.8671 | 0.0000 | 0.0052 | 1.4600 | 0.0000 | 0.0479 |
| −0.090 | 2.38×10¹⁸ | 4.0223 | 0.0000 | 0.0112 | 3.1425 | 0.0000 | 0.1026 |
| −0.070 | 5.09×10¹⁸ | 8.6054 | 0.0000 | 0.0242 | 6.7105 | 0.0000 | 0.2168 |
| −0.050 | 1.08×10¹⁹ | 18.1493 | 0.0000 | 0.0522 | 14.0978 | 0.0000 | 0.4459 |
| −0.030 | 2.22×10¹⁹ | 37.2258 | 0.0000 | 0.1117 | 28.6916 | 0.0000 | 0.8705 |
| −0.010 | 4.36×10¹⁹ | 72.6728 | 0.0000 | 0.2342 | 55.2077 | 0.0000 | 1.5537 |
| +0.010 | 8.03×10¹⁹ | 131.5290 | 0.0000 | 0.4692 | 97.5300 | 0.0000 | 2.4394 |

Between those rows, the 1.0×10¹⁷ holes per cm³ of a net doping of 10¹⁷ have this σ/τ, in the same unit:

```
    0.1693     0.0000     0.0005
    0.0000     0.1324     0.0000
    0.0005     0.0000     0.0044
```

Dividing by ne²/mₑ = 0.2818, also in that unit, gives 1/m in 1/mₑ:

```
    0.601     0.000     0.002
    0.000     0.470     0.000
    0.002     0.000     0.015
```

Its principal masses are 1.7 along [1 0 2], 2.1 along [1 0 0] and over 30 along (0.00, 0.00, 1.00). The conductivity mass of grains side by side is their harmonic mean, 2.76 mₑ. The Fermi level lies 0.172 eV from the edge, inside the gap, where one parabolic band of free electrons would hold 3.21×10¹⁶ per cm³. The density-of-states mass is therefore (1.00×10¹⁷/3.21×10¹⁶)^(2/3) = 2.13 mₑ.

With four different tenths of the k-points left out of the fit, though never the two at the edges, the conductivity mass is 2.754, 2.744, 2.757 and 2.743. Its largest change, 0.019 mₑ, is taken as the error from the sampling.

For electrons at 300 K, BoltzTraP2 returned these densities and conductivities, with σ/τ in 10¹⁶ S/(m s):

| Fermi level into the band (eV) | Electrons per cm³ | xx | xy | xz | yy | yz | zz |
| --- | --- | --- | --- | --- | --- | --- | --- |
| −0.256 | 1.07×10¹⁶ | 0.0043 | 0.0000 | −0.0063 | 0.0006 | 0.0000 | 0.0129 |
| −0.236 | 2.33×10¹⁶ | 0.0094 | 0.0000 | −0.0136 | 0.0012 | 0.0000 | 0.0279 |
| −0.216 | 5.05×10¹⁶ | 0.0204 | 0.0000 | −0.0294 | 0.0026 | 0.0000 | 0.0605 |
| −0.196 | 1.09×10¹⁷ | 0.0441 | 0.0000 | −0.0638 | 0.0057 | 0.0000 | 0.1311 |
| −0.176 | 2.37×10¹⁷ | 0.0956 | 0.0000 | −0.1383 | 0.0123 | 0.0000 | 0.2841 |
| −0.156 | 5.14×10¹⁷ | 0.2071 | 0.0000 | −0.2997 | 0.0267 | 0.0000 | 0.6155 |
| −0.136 | 1.11×10¹⁸ | 0.4483 | 0.0000 | −0.6490 | 0.0577 | 0.0000 | 1.3328 |
| −0.116 | 2.41×10¹⁸ | 0.9690 | 0.0000 | −1.4036 | 0.1246 | 0.0000 | 2.8825 |
| −0.096 | 5.19×10¹⁸ | 2.0880 | 0.0000 | −3.0280 | 0.2675 | 0.0000 | 6.2181 |
| −0.076 | 1.11×10¹⁹ | 4.4687 | 0.0000 | −6.4967 | 0.5682 | 0.0000 | 13.3401 |
| −0.056 | 2.37×10¹⁹ | 9.4306 | 0.0000 | −13.7819 | 1.1807 | 0.0000 | 28.2936 |
| −0.036 | 4.91×10¹⁹ | 19.3573 | 0.0000 | −28.5838 | 2.3471 | 0.0000 | 58.6570 |
| −0.016 | 9.79×10¹⁹ | 37.7811 | 0.0000 | −56.8660 | 4.3028 | 0.0000 | 116.6050 |

Between those rows, the 1.0×10¹⁷ electrons per cm³ of a net doping of 10¹⁷ have this σ/τ, in the same unit:

```
    0.040301     0.000000    -0.058319
    0.000000     0.005195     0.000000
   -0.058319     0.000000     0.119772
```

Dividing by ne²/mₑ = 0.2818, also in that unit, gives 1/m in 1/mₑ:

```
    0.14302     0.00000    -0.20696
    0.00000     0.01844     0.00000
   -0.20696     0.00000     0.42503
```

Its principal masses are 1.9 along [0 1 0], 30 along [1 1 2] and over 30 along [1 0 0]. The conductivity mass of grains side by side is their harmonic mean, 5.12 mₑ. The Fermi level lies 0.198 eV from the edge, inside the gap, where one parabolic band of free electrons would hold 1.19×10¹⁶ per cm³. The density-of-states mass is therefore (1.00×10¹⁷/1.19×10¹⁶)^(2/3) = 4.13 mₑ.

With four different tenths of the k-points left out of the fit, though never the two at the edges, the conductivity mass is 5.131, 5.150, 5.095 and 5.109. Its largest change, 0.035 mₑ, is taken as the error from the sampling. BoltzTraP2's four fits and sums, for both carriers, took 11 s on 4 CPUs (AMD EPYC).

Hotter carriers reach further from the edge, where a band is no longer a parabola and other valleys begin:

| Carriers | T (K) | Lightest | Middle | Heaviest | Conductivity mass | Density-of-states mass |
| --- | --- | --- | --- | --- | --- | --- |
| holes | 300 | 1.66 | 2.13 | over 30 | 2.76 | 2.13 |
| holes | 600 | 2.51 | 3.51 | over 30 | 4.35 | 2.23 |
| holes | 900 | 4.11 | 5.32 | over 30 | 6.89 | 2.38 |
| electrons | 300 | 1.87 | 29.8 | over 30 | 5.12 | 4.13 |
| electrons | 600 | 2.14 | over 30 | over 30 | 6.10 | 3.50 |
| electrons | 900 | 2.55 | over 30 | over 30 | 7.35 | 2.98 |

#### The undoped crystal

A band holds carriers as N = 2(m kT/2πħ²)^(3/2) levels at its edge would, with m the density-of-states mass above. Heat then excites nᵢ = √(N_c N_v) exp(−E_g/2kT) of each kind. The gap is 1.146 eV, as these bands have it, and is kept at its value for atoms at rest.

| T (K) | N_c (per cm³) | N_v (per cm³) | E_g/2kT | nᵢ (per cm³) | Fermi level above the valence top (eV) |
| --- | --- | --- | --- | --- | --- |
| 300 | 2.11×10²⁰ | 7.81×10¹⁹ | 22.16 | 3.06×10¹⁰ | 0.560 |
| 600 | 4.65×10²⁰ | 2.36×10²⁰ | 11.08 | 5.12×10¹⁵ | 0.555 |
| 900 | 6.70×10²⁰ | 4.79×10²⁰ | 7.39 | 3.51×10¹⁷ | 0.560 |

#### The Hall effect

With one kind of carrier alone, a Hall measurement gives n/r in place of the carriers' density n. With one time between collisions, the factor r is 1 for a single parabolic band, and departs from it where bands are warped or where light and heavy carriers conduct together. The sums were taken on a mesh of 75×63×75. For each carrier, S is the sum of v²(−∂f/∂E) along an axis, in 1/mₑ, and A is that of the slopes times the band's curvature in the plane of two axes, in 1/mₑ². For a field along axis 3, r₃ = A₁₂/(S₁S₂), and likewise for the others. None is given where the carriers would have to move along an axis with a mass over 3, since they would hop. A time that changes with energy would raise r. The fit and these sums took 25 s on 16 CPUs (AMD EPYC).

For holes, axes 1, 2 and 3 lie along [−1 0 −2], [1 0 0] and (0.00, 0.00, −1.00).

| T (K) | Per cm³ | S₁ | S₂ | S₃ | A₂₃ | A₁₃ | A₁₂ | r₃ |
| --- | --- | --- | --- | --- | --- | --- | --- | --- |
| 300 | 10¹⁷ | 0.6005 | 0.4699 | 0.01548 | 0.009728 | 0.008489 | 0.2944 | 1.04 |
| 300 | 10¹⁹ | 0.5985 | 0.4651 | 0.01476 | 0.009244 | 0.007999 | 0.2908 | 1.04 |
| 300 | 10²⁰ | 0.5757 | 0.4215 | 0.009940 | 0.005987 | 0.004687 | 0.2576 | 1.06 |
| 600 | 10¹⁷ | 0.3990 | 0.2848 | 0.006533 | 0.003441 | 0.002329 | 0.1521 | 1.34 |
| 600 | 10¹⁹ | 0.3962 | 0.2822 | 0.006411 | 0.003355 | 0.002245 | 0.1501 | 1.34 |
| 600 | 10²⁰ | 0.3707 | 0.2600 | 0.005475 | 0.002691 | 0.001600 | 0.1330 | 1.38 |
| 900 | 10¹⁷ | 0.2435 | 0.1882 | 0.003848 | 0.001654 | 8.080×10⁻⁴ | 0.08033 | 1.75 |
| 900 | 10¹⁹ | 0.2418 | 0.1871 | 0.003813 | 0.001630 | 7.862×10⁻⁴ | 0.07948 | 1.76 |
| 900 | 10²⁰ | 0.2273 | 0.1774 | 0.003524 | 0.001431 | 6.093×10⁻⁴ | 0.07218 | 1.79 |

### Ordering S400

#### The bands

The cell, in Å, is the one relaxed in r²SCAN+rVV10, with 40 atoms. Tensors below are in its Cartesian frame, directions in square brackets are the nearest short multiples of its vectors, within 8°, and k-points are fractions of its reciprocal vectors.

```
    5.5803     0.0000    -5.6430
   -5.6896     0.0000    -5.6459
   -5.6350     8.5441    -0.0015
```

The density was found in r²SCAN+U without spin–orbit coupling, in VASP, with plane waves to 500 eV on a 4×4×4 mesh. rVV10, which serves the forces, is left out. U − J is 2.1 eV on Mn d, as fixed by matching HSE06's moment in this compound; 2.8 eV on Co d, as fixed by matching HSE06's moment in this compound; 3.3 eV on Cu d, as fixed by matching HSE06's moment in this compound. The moments were started parallel, which needn't be the lowest order, and the cell ended with 13.0 μB. That state is kept at every temperature. That parts the two spins' edges by 100 meV for holes and 622 meV for electrons. Once heat disorders the moments both spins would count alike, which can double a band's effective density of states and add up to (k/e) ln 2 to the size of its Seebeck coefficient.

VASP printed these iterations, with the energy, its change and the residuals:

```
       N       E                     dE             d eps       ncg     rms          rms(c)
DAV:   1     0.106723340995E+05    0.10672E+05   -0.14497E+05 27010   0.257E+03
DAV:   2     0.290529172847E+04   -0.77670E+04   -0.72689E+04 29520   0.112E+03
DAV:   3     0.289310494605E+03   -0.26160E+04   -0.24474E+04 41090   0.722E+02
DAV:   4    -0.379607223966E+03   -0.66892E+03   -0.61658E+03 43970   0.397E+02
DAV:   5    -0.511125730121E+03   -0.13152E+03   -0.12459E+03 44150   0.225E+02
DAV:   6    -0.537406947527E+03   -0.26281E+02   -0.25476E+02 43770   0.108E+02    0.821E+01
DAV:   7    -0.379473841034E+03    0.15793E+03   -0.23470E+02 40710   0.136E+02    0.639E+01
DAV:   8    -0.378300570128E+03    0.11733E+01   -0.73525E+01 41810   0.136E+02    0.481E+01
DAV:   9    -0.373683987537E+03    0.46166E+01   -0.28631E+01 42630   0.606E+01    0.427E+01
DAV:  10    -0.372935840206E+03    0.74815E+00   -0.28285E+01 43350   0.578E+01    0.316E+01
DAV:  11    -0.374155376909E+03   -0.12195E+01   -0.10327E+01 42100   0.350E+01    0.230E+01
DAV:  12    -0.375928233509E+03   -0.17729E+01   -0.45651E+00 41050   0.394E+01    0.142E+01
DAV:  13    -0.376102820724E+03   -0.17459E+00   -0.26683E+00 43210   0.316E+01    0.621E+00
DAV:  14    -0.376441818611E+03   -0.33900E+00   -0.70134E-01 43580   0.134E+01    0.188E+00
DAV:  15    -0.376422441577E+03    0.19377E-01   -0.24609E-01 43720   0.698E+00    0.136E+00
DAV:  16    -0.376442851425E+03   -0.20410E-01   -0.54206E-02 43800   0.328E+00    0.970E-01
DAV:  17    -0.376447267218E+03   -0.44158E-02   -0.17899E-02 42330   0.272E+00    0.673E-01
DAV:  18    -0.376457306638E+03   -0.10039E-01   -0.13717E-02 42830   0.264E+00    0.491E-01
DAV:  19    -0.376464163143E+03   -0.68565E-02   -0.69254E-03 38970   0.110E+00    0.458E-01
DAV:  20    -0.376468740337E+03   -0.45772E-02   -0.15895E-03 32660   0.652E-01    0.453E-01
DAV:  21    -0.376477177703E+03   -0.84374E-02   -0.16890E-03 25890   0.867E-01    0.465E-01
DAV:  22    -0.376460294179E+03    0.16884E-01   -0.33495E-03 28740   0.148E+00    0.444E-01
DAV:  23    -0.376411940028E+03    0.48354E-01   -0.36393E-02 40510   0.401E+00    0.497E-01
DAV:  24    -0.376415829936E+03   -0.38899E-02   -0.13571E-02 38370   0.121E+00    0.457E-01
DAV:  25    -0.376420564650E+03   -0.47347E-02   -0.10926E-03 28510   0.274E-01    0.443E-01
DAV:  26    -0.376422957915E+03   -0.23933E-02   -0.89139E-04 26260   0.811E-01    0.350E-01
DAV:  27    -0.376413802586E+03    0.91553E-02   -0.57947E-03 35020   0.176E+00    0.278E-01
DAV:  28    -0.376413301843E+03    0.50074E-03   -0.40851E-03 32260   0.101E+00    0.232E-01
DAV:  29    -0.376414522867E+03   -0.12210E-02   -0.13164E-03 26530   0.526E-01    0.215E-01
DAV:  30    -0.376414727182E+03   -0.20432E-03   -0.41037E-04 22520   0.419E-01    0.225E-01
DAV:  31    -0.376412136030E+03    0.25912E-02   -0.62430E-04 21730   0.625E-01    0.227E-01
DAV:  32    -0.376412017863E+03    0.11817E-03   -0.25529E-04 21540   0.176E-01    0.226E-01
DAV:  33    -0.376410356922E+03    0.16609E-02   -0.10031E-03 23120   0.635E-01    0.223E-01
DAV:  34    -0.376415214974E+03   -0.48581E-02   -0.51713E-03 33330   0.167E+00    0.269E-01
DAV:  35    -0.376419419529E+03   -0.42046E-02   -0.24591E-03 27150   0.711E-01    0.273E-01
DAV:  36    -0.376420240091E+03   -0.82056E-03   -0.50172E-04 21870   0.234E-01    0.270E-01
DAV:  37    -0.376423077971E+03   -0.28379E-02   -0.70530E-04 22440   0.549E-01    0.264E-01
DAV:  38    -0.376428318980E+03   -0.52410E-02   -0.30002E-03 29440   0.104E+00    0.273E-01
DAV:  39    -0.376428471411E+03   -0.15243E-03   -0.10814E-03 28560   0.150E-01    0.260E-01
DAV:  40    -0.376430862503E+03   -0.23911E-02   -0.59973E-04 22340   0.538E-01    0.258E-01
DAV:  41    -0.376414159518E+03    0.16703E-01   -0.11917E-02 36870   0.248E+00    0.265E-01
DAV:  42    -0.376416495717E+03   -0.23362E-02   -0.33216E-03 38300   0.570E-01    0.297E-01
DAV:  43    -0.376412609072E+03    0.38866E-02   -0.15356E-03 26450   0.727E-01    0.324E-01
DAV:  44    -0.376404671278E+03    0.79378E-02   -0.46357E-03 31250   0.132E+00    0.373E-01
DAV:  45    -0.376408020409E+03   -0.33491E-02   -0.10992E-03 25070   0.388E-01    0.367E-01
DAV:  46    -0.376406500676E+03    0.15197E-02   -0.34005E-04 19350   0.335E-01    0.365E-01
DAV:  47    -0.376407543253E+03   -0.10426E-02   -0.11562E-04 16910   0.244E-01    0.374E-01
DAV:  48    -0.376410349962E+03   -0.28067E-02   -0.89871E-04 22800   0.602E-01    0.411E-01
DAV:  49    -0.376407858452E+03    0.24915E-02   -0.41512E-04 20540   0.494E-01    0.397E-01
DAV:  50    -0.376398842652E+03    0.90158E-02   -0.65365E-03 34480   0.155E+00    0.312E-01
DAV:  51    -0.376345040289E+03    0.53802E-01   -0.68668E-02 38210   0.521E+00    0.693E-01
DAV:  52    -0.376386740865E+03   -0.41701E-01   -0.23605E-02 39020   0.244E+00    0.392E-01
DAV:  53    -0.376380062926E+03    0.66779E-02   -0.24630E-03 31500   0.101E+00    0.534E-01
DAV:  54    -0.376380427075E+03   -0.36415E-03   -0.58831E-04 23650   0.135E-01    0.532E-01
DAV:  55    -0.376382491150E+03   -0.20641E-02   -0.17116E-04 19510   0.335E-01    0.492E-01
DAV:  56    -0.376380314363E+03    0.21768E-02   -0.42123E-04 21050   0.495E-01    0.544E-01
DAV:  57    -0.376387046327E+03   -0.67320E-02   -0.59081E-03 33680   0.158E+00    0.467E-01
DAV:  58    -0.376389583512E+03   -0.25372E-02   -0.17734E-03 26080   0.401E-01    0.453E-01
DAV:  59    -0.376393703510E+03   -0.41200E-02   -0.86389E-03 33410   0.179E+00    0.523E-01
DAV:  60    -0.376380851364E+03    0.12852E-01   -0.86372E-02 37910   0.566E+00    0.890E-01
DAV:  61    -0.376403373471E+03   -0.22522E-01   -0.16858E-02 38830   0.749E-01    0.819E-01
DAV:  62    -0.376405252118E+03   -0.18786E-02   -0.11816E-03 27760   0.355E-01    0.779E-01
DAV:  63    -0.376405082698E+03    0.16942E-03   -0.18749E-04 20070   0.178E-01    0.774E-01
DAV:  64    -0.376409959802E+03   -0.48771E-02   -0.17333E-04 21030   0.311E-01    0.701E-01
DAV:  65    -0.376418546796E+03   -0.85870E-02   -0.27525E-03 29620   0.110E+00    0.616E-01
DAV:  66    -0.376421754013E+03   -0.32072E-02   -0.11097E-02 36850   0.209E+00    0.664E-01
DAV:  67    -0.376421940478E+03   -0.18647E-03   -0.10670E-02 35710   0.164E+00    0.724E-01
DAV:  68    -0.376430597765E+03   -0.86573E-02   -0.25476E-03 33370   0.586E-01    0.590E-01
DAV:  69    -0.376428939150E+03    0.16586E-02   -0.26858E-03 30340   0.123E+00    0.662E-01
DAV:  70    -0.376441359053E+03   -0.12420E-01   -0.42695E-03 34090   0.111E+00    0.500E-01
DAV:  71    -0.376437749338E+03    0.36097E-02   -0.46350E-03 32840   0.126E+00    0.590E-01
DAV:  72    -0.376443715819E+03   -0.59665E-02   -0.17414E-03 27480   0.773E-01    0.463E-01
DAV:  73    -0.376450280121E+03   -0.65643E-02   -0.51240E-03 36950   0.130E+00    0.215E-01
DAV:  74    -0.376451576082E+03   -0.12960E-02   -0.14372E-03 27910   0.766E-01    0.235E-01
DAV:  75    -0.376449958790E+03    0.16173E-02   -0.10793E-03 22630   0.515E-01    0.308E-01
DAV:  76    -0.376450378998E+03   -0.42021E-03   -0.48582E-04 23560   0.549E-01    0.258E-01
DAV:  77    -0.376452215565E+03   -0.18366E-02   -0.32948E-04 19130   0.331E-01    0.180E-01
DAV:  78    -0.376452389781E+03   -0.17422E-03   -0.39098E-04 23260   0.103E-01    0.175E-01
DAV:  79    -0.376452525209E+03   -0.13543E-03   -0.39243E-05 15320   0.118E-01    0.160E-01
DAV:  80    -0.376452739003E+03   -0.21379E-03   -0.22644E-05 14050   0.141E-01    0.163E-01
DAV:  81    -0.376452939144E+03   -0.20014E-03   -0.21892E-05 14490   0.115E-01    0.146E-01
DAV:  82    -0.376452402238E+03    0.53691E-03   -0.52304E-04 20270   0.444E-01    0.116E-01
DAV:  83    -0.376451892506E+03    0.50973E-03   -0.16294E-04 17310   0.192E-01    0.124E-01
DAV:  84    -0.376450329510E+03    0.15630E-02   -0.41158E-04 21130   0.424E-01    0.135E-01
DAV:  85    -0.376452403317E+03   -0.20738E-02   -0.43689E-04 20710   0.534E-01    0.120E-01
DAV:  86    -0.376452450012E+03   -0.46695E-04   -0.10215E-04 16410   0.682E-02    0.116E-01
DAV:  87    -0.376451767891E+03    0.68212E-03   -0.42576E-05 15190   0.197E-01    0.130E-01
DAV:  88    -0.376451912823E+03   -0.14493E-03   -0.13326E-05 13670   0.887E-02    0.125E-01
DAV:  89    -0.376451904319E+03    0.85044E-05   -0.12840E-05 12900   0.632E-02    0.127E-01
DAV:  90    -0.376451778349E+03    0.12597E-03   -0.11642E-05 12890   0.724E-02    0.126E-01
DAV:  91    -0.376451773417E+03    0.49321E-05   -0.29367E-05 13500   0.371E-02
   1 F= -.37645177E+03 E0= -.37645177E+03  d E =-.145814E-69  mag=    13.0001
```

Transport needs the bands' slopes within a few kT of each edge, which a uniform mesh smooths over where a valley is narrow. So the levels were found on a 6×6×6 mesh. No band bends sharply enough near an edge to need a finer spacing there. The mesh has 68 distinct k-points. 15 valence and 4 conduction levels come within 1.2 eV of the edges, and BoltzTraP2 fitted each by a Fourier series that reaches 95 Å in real space. The density, the levels and the fit took 9620 s on 60 CPUs (AMD EPYC).

These are the levels in eV that VASP returned at those k-points, beginning with the nearest to either edge. V1 is the highest valence level and C1 the lowest conduction level.

| k | V3 | V2 | V1 | C1 | C2 | C3 |
| --- | --- | --- | --- | --- | --- | --- |
| (0, 0, 0.5) | 2.9273 | 3.0626 | 3.1777 | 4.4424 | 4.9228 | 5.0215 |
| (0, 0, 0.333) | 2.9214 | 3.0644 | 3.1555 | 4.4461 | 4.9190 | 5.0210 |
| (0, 0, 0.167) | 2.9092 | 3.0681 | 3.1188 | 4.4551 | 4.9101 | 5.0202 |
| (0.167, 0, 0.333) | 2.9136 | 3.0656 | 3.1622 | 4.4597 | 4.9322 | 5.0466 |
| (0, 0.167, 0.5) | 2.8955 | 3.0646 | 3.1619 | 4.4712 | 4.8924 | 5.0166 |
| (0, 0, 0) | 2.9031 | 3.0701 | 3.1067 | 4.4606 | 4.9051 | 5.0200 |
| (0.167, −0.167, 0.333) | 2.8824 | 3.0667 | 3.1579 | 4.4855 | 4.9036 | 5.0425 |
| (0.167, 0.167, 0.5) | 2.8827 | 3.0665 | 3.1578 | 4.4856 | 4.9032 | 5.0442 |
| (0.167, 0, 0.167) | 2.9055 | 3.0681 | 3.1305 | 4.4658 | 4.9251 | 5.0468 |
| (0.167, 0, 0) | 2.8965 | 3.0712 | 3.1088 | 4.4735 | 4.9174 | 5.0473 |
| (0, 0.333, −0.333) | 2.8363 | 3.0676 | 3.1444 | 4.5495 | 4.8089 | 5.0089 |
| (0.333, 0, 0.333) | 2.8913 | 3.0713 | 3.1441 | 4.4901 | 4.9532 | 5.1008 |
| (0, 0.167, 0.333) | 2.8861 | 3.0673 | 3.1307 | 4.4783 | 4.8845 | 5.0168 |
| (0.167, −0.167, 0.167) | 2.8779 | 3.0678 | 3.1407 | 4.4889 | 4.8994 | 5.0431 |
| (0.167, 0.167, 0.333) | 2.8781 | 3.0676 | 3.1406 | 4.4889 | 4.8991 | 5.0445 |
| (0.167, 0.333, 0.5) | 2.8158 | 3.0696 | 3.1334 | 4.5619 | 4.8188 | 5.0391 |
| (0.167, −0.333, 0.167) | 2.8172 | 3.0698 | 3.1330 | 4.5617 | 4.8190 | 5.0375 |
| (0.333, −0.167, 0.167) | 2.8534 | 3.0723 | 3.1328 | 4.5145 | 4.9231 | 5.0982 |
| (0, 0.167, 0) | 2.8767 | 3.0703 | 3.1089 | 4.4875 | 4.8754 | 5.0172 |
| (0.333, 0.167, 0.333) | 2.8546 | 3.0722 | 3.1322 | 4.5146 | 4.9229 | 5.0966 |
| (0, 0.333, 0.5) | 2.8343 | 3.0682 | 3.1315 | 4.5528 | 4.8047 | 5.0093 |
| (0.333, 0, 0.167) | 2.8905 | 3.0715 | 3.1305 | 4.4921 | 4.9504 | 5.1009 |
| (0.333, 0, 0) | 2.8861 | 3.0732 | 3.1122 | 4.4967 | 4.9449 | 5.0991 |
| (0.167, 0.167, 0.167) | 2.8687 | 3.0704 | 3.1139 | 4.4969 | 4.8901 | 5.0451 |
| (0.167, −0.167, 0) | 2.8687 | 3.0706 | 3.1139 | 4.4970 | 4.8902 | 5.0443 |
| (0, 0.5, 0.167) | 2.8074 | 3.0704 | 3.1208 | 4.6515 | 4.7026 | 5.0063 |
| (0.333, 0, −0.167) | 2.8820 | 3.0749 | 3.1088 | 4.4993 | 4.9422 | 5.0982 |
| (0.333, −0.333, 0.167) | 2.7779 | 3.0744 | 3.1189 | 4.5801 | 4.8457 | 5.0893 |
| (0.5, 0, 0.167) | 2.8799 | 3.0753 | 3.1189 | 4.5071 | 4.9602 | 5.0699 |
| (0.333, 0.333, 0.5) | 2.7773 | 3.0744 | 3.1188 | 4.5804 | 4.8459 | 5.0879 |
| (0.167, 0.167, 0) | 2.8641 | 3.0722 | 3.1058 | 4.5018 | 4.8853 | 5.0455 |
| (0.167, −0.167, −0.167) | 2.8643 | 3.0724 | 3.1058 | 4.5020 | 4.8853 | 5.0450 |
| (0.167, 0.5, −0.333) | 2.7843 | 3.0723 | 3.1172 | 4.6511 | 4.7248 | 5.0368 |
| (0.167, 0.333, 0.333) | 2.8121 | 3.0705 | 3.1166 | 4.5678 | 4.8117 | 5.0399 |
| (0.167, −0.333, 0) | 2.8130 | 3.0707 | 3.1166 | 4.5679 | 4.8118 | 5.0386 |
| (0.167, 0.5, 0.167) | 2.7855 | 3.0722 | 3.1164 | 4.6509 | 4.7246 | 5.0366 |
| (0, 0.5, 0) | 2.8098 | 3.0699 | 3.1163 | 4.6465 | 4.7072 | 5.0063 |
| (0.5, 0.167, −0.167) | 2.8386 | 3.0762 | 3.1155 | 4.5294 | 4.9316 | 5.0683 |
| (0.333, −0.167, 0) | 2.8504 | 3.0729 | 3.1154 | 4.5183 | 4.9182 | 5.0971 |
| (0.333, 0.167, 0.167) | 2.8509 | 3.0727 | 3.1152 | 4.5183 | 4.9181 | 5.0952 |
| (0.5, 0.167, 0.333) | 2.8401 | 3.0764 | 3.1146 | 4.5296 | 4.9316 | 5.0688 |
| (0, 0.333, 0) | 2.8289 | 3.0702 | 3.1138 | 4.5626 | 4.7942 | 5.0103 |
| (0.167, 0.5, 0.5) | 2.7861 | 3.0716 | 3.1135 | 4.6481 | 4.7274 | 5.0367 |
| (0.5, 0, 0) | 2.8827 | 3.0744 | 3.1135 | 4.5071 | 4.9600 | 5.0699 |
| (0.167, 0.5, 0) | 2.7868 | 3.0716 | 3.1130 | 4.6481 | 4.7273 | 5.0366 |
| (0.333, −0.333, 0) | 2.7762 | 3.0740 | 3.1121 | 4.5820 | 4.8434 | 5.0890 |
| (0.333, 0.333, 0.333) | 2.7757 | 3.0738 | 3.1120 | 4.5821 | 4.8434 | 5.0875 |
| (0.5, 0.167, 0) | 2.8403 | 3.0752 | 3.1112 | 4.5294 | 4.9314 | 5.0684 |
| (0.5, 0.167, 0.167) | 2.8411 | 3.0753 | 3.1107 | 4.5295 | 4.9314 | 5.0686 |
| (0, 0.333, 0.167) | 2.8248 | 3.0716 | 3.1099 | 4.5693 | 4.7876 | 5.0108 |
| (0.167, −0.333, −0.333) | 2.8077 | 3.0728 | 3.1079 | 4.5765 | 4.8030 | 5.0398 |
| (0.167, 0.333, 0) | 2.8074 | 3.0726 | 3.1075 | 4.5763 | 4.8029 | 5.0407 |
| (0.333, 0.167, 0) | 2.8457 | 3.0749 | 3.1067 | 4.5225 | 4.9133 | 5.0938 |
| (0.333, −0.167, −0.333) | 2.8462 | 3.0752 | 3.1064 | 4.5228 | 4.9134 | 5.0961 |
| (0.333, 0.5, 0.5) | 2.7394 | 3.0757 | 3.1053 | 4.6442 | 4.7755 | 5.0834 |
| (0.333, 0.5, 0) | 2.7406 | 3.0756 | 3.1049 | 4.6440 | 4.7750 | 5.0836 |
| (0.5, 0.333, 0) | 2.7561 | 3.0771 | 3.1043 | 4.5899 | 4.8579 | 5.0655 |
| (0.5, 0.333, 0.333) | 2.7565 | 3.0772 | 3.1039 | 4.5902 | 4.8583 | 5.0657 |
| (0.333, −0.333, 0.5) | 2.7730 | 3.0750 | 3.1038 | 4.5866 | 4.8384 | 5.0883 |
| (0.333, 0.333, 0.167) | 2.7726 | 3.0747 | 3.1037 | 4.5864 | 4.8382 | 5.0866 |
| (0.333, 0.5, 0.333) | 2.7403 | 3.0746 | 3.1028 | 4.6434 | 4.7757 | 5.0835 |
| (0.333, −0.333, −0.333) | 2.7714 | 3.0765 | 3.1025 | 4.5894 | 4.8357 | 5.0880 |
| (0.333, 0.333, 0) | 2.7711 | 3.0761 | 3.1024 | 4.5890 | 4.8354 | 5.0863 |
| (0.5, 0.333, 0.167) | 2.7563 | 3.0760 | 3.1017 | 4.5900 | 4.8580 | 5.0656 |
| (0.5, 0.5, 0.5) | 2.7166 | 3.0782 | 3.1002 | 4.6406 | 4.8014 | 5.0642 |
| (0.5, 0.5, 0) | 2.7173 | 3.0780 | 3.1000 | 4.6404 | 4.8006 | 5.0641 |
| (0.5, 0.5, 0.333) | 2.7169 | 3.0770 | 3.0985 | 4.6406 | 4.8012 | 5.0643 |
| (0.5, 0.5, 0.167) | 2.7173 | 3.0768 | 3.0984 | 4.6405 | 4.8007 | 5.0643 |

BoltzTraP2 returned 3.1776 eV for the valence band's top and 4.4424 eV for the conduction band's bottom. Their difference is a gap of 1.265 eV, against 0.070 eV in the run that relaxed the cell, which had rVV10 and other settings, and no Hubbard term. The gap is left as it is, with no hybrid's correction.

A series can swing between its points, so 32 further k-points beside the edges were calculated and kept out of the fit:

| k | V1 calculated | V1 fitted | C1 calculated | C1 fitted |
| --- | --- | --- | --- | --- |
| (0.005, −0.012, −0.007) | 3.1067 | 3.1067 | 4.4608 | 4.4608 |
| (−0.026, −0.009, 0.019) | 3.1068 | 3.1067 | 4.4611 | 4.4611 |
| (−0.016, 0.032, −0.047) | 3.1087 | 3.1086 | 4.4607 | 4.4609 |
| (−0.068, 0.059, 0.038) | 3.1069 | 3.1068 | 4.4667 | 4.4673 |
| (0.005, −0.012, 0.159) | 3.1189 | 3.1190 | 4.4552 | 4.4552 |
| (−0.026, −0.009, 0.185) | 3.1203 | 3.1204 | 4.4551 | 4.4551 |
| (−0.016, 0.032, 0.12) | 3.1103 | 3.1103 | 4.4598 | 4.4601 |
| (−0.068, 0.059, 0.205) | 3.1145 | 3.1147 | 4.4628 | 4.4634 |
| (0.005, −0.012, 0.326) | 3.1557 | 3.1557 | 4.4462 | 4.4462 |
| (−0.026, −0.009, 0.352) | 3.1576 | 3.1575 | 4.4461 | 4.4463 |
| (−0.016, 0.032, 0.286) | 3.1380 | 3.1381 | 4.4508 | 4.4511 |
| (−0.068, 0.059, 0.371) | 3.1473 | 3.1472 | 4.4537 | 4.4544 |
| (0.005, −0.012, 0.493) | 3.1776 | 3.1776 | 4.4425 | 4.4426 |
| (−0.026, −0.009, −0.481) | 3.1773 | 3.1773 | 4.4429 | 4.4430 |
| (−0.016, 0.032, 0.453) | 3.1727 | 3.1727 | 4.4443 | 4.4446 |
| (−0.068, 0.059, −0.462) | 3.1740 | 3.1740 | 4.4489 | 4.4498 |
| (0.005, 0.155, 0.493) | 3.1633 | 3.1633 | 4.4674 | 4.4679 |
| (−0.026, 0.158, −0.481) | 3.1639 | 3.1638 | 4.4686 | 4.4690 |
| (−0.016, 0.199, 0.453) | 3.1472 | 3.1472 | 4.4851 | 4.4832 |
| (−0.068, 0.226, −0.462) | 3.1503 | 3.1503 | 4.4971 | 4.4937 |
| (0.171, −0.012, 0.326) | 3.1618 | 3.1618 | 4.4606 | 4.4607 |
| (0.14, −0.009, 0.352) | 3.1660 | 3.1660 | 4.4552 | 4.4553 |
| (0.15, 0.032, 0.286) | 3.1515 | 3.1513 | 4.4600 | 4.4602 |
| (0.099, 0.059, 0.371) | 3.1630 | 3.1629 | 4.4535 | 4.4543 |
| (0.171, 0.155, 0.493) | 3.1585 | 3.1585 | 4.4828 | 4.4832 |
| (0.14, 0.158, −0.481) | 3.1613 | 3.1613 | 4.4788 | 4.4791 |
| (0.15, 0.199, 0.453) | 3.1524 | 3.1524 | 4.4947 | 4.4931 |
| (0.099, 0.226, −0.462) | 3.1562 | 3.1562 | 4.4984 | 4.4951 |
| (0.171, −0.178, 0.326) | 3.1560 | 3.1561 | 4.4902 | 4.4897 |
| (0.14, −0.175, 0.352) | 3.1594 | 3.1594 | 4.4843 | 4.4838 |
| (0.15, −0.135, 0.286) | 3.1590 | 3.1590 | 4.4744 | 4.4752 |
| (0.099, −0.108, 0.371) | 3.1691 | 3.1690 | 4.4602 | 4.4614 |

Over all the bands, weighted by how near each level is to its edge, the root mean square miss is 0.6 meV. The series doesn't overshoot the calculated edges.

#### Valleys and band edges

A valley is a minimum of a band's distance from the gap. Minima with a barrier of under 15 meV between them count as one valley, which is placed at a point of symmetry if it holds one, and its depth is that of its lowest point. These lie within 0.3 eV of their edge. Copies are those that symmetry makes, less any that are joined in that way, and more copies or bands hold more carriers at the same energy. Each band here holds one electron to a cell, since the two spins are counted apart.

| Carriers | k | Depth (eV) | Copies | Bands |
| --- | --- | --- | --- | --- |
| holes | (0, 0, 0.5) | 0.000 | 1 | 1 |
| holes | (0.5, 0.5, 0.5) | 0.100 | 1 | 1 |
| holes | (0, 0, 0.5) | 0.250 | 1 | 1 |
| electrons | (0, 0, 0.5) | 0.000 | 1 | 1 |
| electrons | (0, 0.5, 0.5) | 0.259 | 1 | 1 |

The highest valence band is 0.08 eV wide among the calculated points, and the lowest conduction band 0.21 eV.

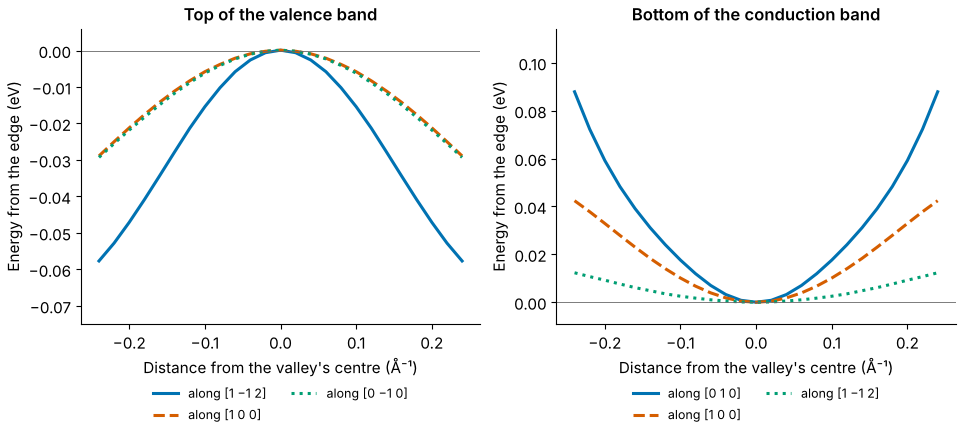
The interpolated bands of state S400 of K8MnZn2Co2Cu2PtF24 near each edge, in r²SCAN+U, along the three principal axes of that side's conductivity. Thick lines are the band at the edge, and thin ones any of the next three that come into view. The two panels have their own scales.

The band at the holes' edge, in eV from that edge, through k = (0, 0, 0.5):

| Distance (Å⁻¹) | Along [1 −1 2] | Along [1 0 0] | Along [0 −1 0] |
| --- | --- | --- | --- |
| −0.24 | −0.0577 | −0.0289 | −0.0293 |
| −0.22 | −0.0528 | −0.0250 | −0.0255 |
| −0.20 | −0.0471 | −0.0212 | −0.0218 |
| −0.18 | −0.0409 | −0.0176 | −0.0183 |
| −0.16 | −0.0344 | −0.0142 | −0.0149 |
| −0.14 | −0.0278 | −0.0111 | −0.0117 |
| −0.12 | −0.0213 | −0.0083 | −0.0088 |
| −0.10 | −0.0154 | −0.0058 | −0.0062 |
| −0.08 | −0.0102 | −0.0038 | −0.0041 |
| −0.06 | −0.0058 | −0.0021 | −0.0023 |
| −0.04 | −0.0026 | −0.0009 | −0.0010 |
| −0.02 | −0.0006 | −0.0002 | −0.0002 |
| 0.00 | 0.0001 | 0.0001 | 0.0001 |
| 0.02 | −0.0006 | −0.0002 | −0.0002 |
| 0.04 | −0.0026 | −0.0009 | −0.0010 |
| 0.06 | −0.0058 | −0.0021 | −0.0023 |
| 0.08 | −0.0102 | −0.0038 | −0.0041 |
| 0.10 | −0.0154 | −0.0058 | −0.0062 |
| 0.12 | −0.0213 | −0.0083 | −0.0088 |
| 0.14 | −0.0278 | −0.0111 | −0.0117 |
| 0.16 | −0.0344 | −0.0142 | −0.0149 |
| 0.18 | −0.0409 | −0.0176 | −0.0183 |
| 0.20 | −0.0471 | −0.0212 | −0.0218 |
| 0.22 | −0.0528 | −0.0250 | −0.0255 |
| 0.24 | −0.0577 | −0.0289 | −0.0293 |

Its rise is its mean move away from the gap at ±0.04 Å⁻¹, and a parabola has m/mₑ = 3.81 eV Å² × k² over that rise. These masses are the fitted series' at this one point, and the next section's average over all the warm carriers.

| Along | Rise (meV) | Mass (mₑ) |
| --- | --- | --- |
| [1 −1 2] | 2.70 | 2.3 |
| [1 0 0] | 1.00 | 6.1 |
| [0 −1 0] | 1.10 | 5.5 |

The band at the electrons' edge, in eV from that edge, through k = (0, 0, 0.5):

| Distance (Å⁻¹) | Along [0 1 0] | Along [1 0 0] | Along [1 −1 2] |
| --- | --- | --- | --- |
| −0.24 | 0.0879 | 0.0424 | 0.0123 |
| −0.22 | 0.0723 | 0.0378 | 0.0107 |
| −0.20 | 0.0592 | 0.0329 | 0.0092 |
| −0.18 | 0.0483 | 0.0279 | 0.0076 |
| −0.16 | 0.0391 | 0.0230 | 0.0061 |
| −0.14 | 0.0311 | 0.0183 | 0.0048 |
| −0.12 | 0.0240 | 0.0140 | 0.0035 |
| −0.10 | 0.0176 | 0.0101 | 0.0025 |
| −0.08 | 0.0119 | 0.0067 | 0.0017 |
| −0.06 | 0.0070 | 0.0039 | 0.0010 |
| −0.04 | 0.0032 | 0.0018 | 0.0005 |
| −0.02 | 0.0008 | 0.0004 | 0.0001 |
| 0.00 | 0.0000 | 0.0000 | 0.0000 |
| 0.02 | 0.0008 | 0.0004 | 0.0001 |
| 0.04 | 0.0032 | 0.0018 | 0.0005 |
| 0.06 | 0.0070 | 0.0039 | 0.0010 |
| 0.08 | 0.0119 | 0.0067 | 0.0017 |
| 0.10 | 0.0176 | 0.0101 | 0.0025 |
| 0.12 | 0.0240 | 0.0140 | 0.0035 |
| 0.14 | 0.0311 | 0.0183 | 0.0048 |
| 0.16 | 0.0391 | 0.0230 | 0.0061 |
| 0.18 | 0.0483 | 0.0279 | 0.0076 |
| 0.20 | 0.0592 | 0.0329 | 0.0092 |
| 0.22 | 0.0723 | 0.0378 | 0.0107 |
| 0.24 | 0.0879 | 0.0424 | 0.0123 |

Its rises and masses are found in the same way. A rise that is smaller than the fit's miss gives only a rough mass.

| Along | Rise (meV) | Mass (mₑ) |
| --- | --- | --- |
| [0 1 0] | 3.20 | 1.9 |
| [1 0 0] | 1.80 | 3.4 |
| [1 −1 2] | 0.50 | 12 |

#### Effective masses

The mass that counts for conduction averages over every valley and band that the carriers occupy. With one time τ between collisions, σ = ne²τ/m, so the calculated σ/τ and n give the tensor 1/m without any knowledge of τ.

For holes at 300 K, BoltzTraP2 returned these densities and conductivities, with σ/τ in 10¹⁶ S/(m s):

| Fermi level into the band (eV) | Holes per cm³ | xx | xy | xz | yy | yz | zz |
| --- | --- | --- | --- | --- | --- | --- | --- |
| −0.260 | 1.17×10¹⁶ | 0.0012 | 0.0000 | 0.0000 | 0.0029 | 0.0000 | 0.0012 |
| −0.240 | 2.54×10¹⁶ | 0.0026 | 0.0000 | −0.0001 | 0.0063 | 0.0000 | 0.0026 |
| −0.220 | 5.50×10¹⁶ | 0.0056 | 0.0000 | −0.0001 | 0.0136 | 0.0000 | 0.0056 |
| −0.200 | 1.19×10¹⁷ | 0.0121 | 0.0000 | −0.0003 | 0.0295 | 0.0000 | 0.0122 |
| −0.180 | 2.58×10¹⁷ | 0.0262 | 0.0000 | −0.0007 | 0.0639 | 0.0000 | 0.0264 |
| −0.160 | 5.60×10¹⁷ | 0.0567 | 0.0000 | −0.0015 | 0.1384 | 0.0000 | 0.0572 |
| −0.140 | 1.21×10¹⁸ | 0.1228 | 0.0000 | −0.0033 | 0.2995 | 0.0000 | 0.1237 |
| −0.120 | 2.62×10¹⁸ | 0.2655 | 0.0000 | −0.0071 | 0.6472 | 0.0000 | 0.2674 |
| −0.100 | 5.67×10¹⁸ | 0.5719 | 0.0000 | −0.0153 | 1.3934 | 0.0000 | 0.5760 |
| −0.080 | 1.22×10¹⁹ | 1.2231 | 0.0001 | −0.0331 | 2.9773 | 0.0000 | 1.2319 |
| −0.060 | 2.62×10¹⁹ | 2.5766 | 0.0001 | −0.0715 | 6.2599 | −0.0001 | 2.5951 |
| −0.040 | 5.55×10¹⁹ | 5.2652 | 0.0002 | −0.1536 | 12.7404 | −0.0002 | 5.3025 |

Between those rows, the 1.0×10¹⁷ holes per cm³ of a net doping of 10¹⁷ have this σ/τ, in the same unit:

```
    0.010145     0.000000    -0.000270
    0.000000     0.024744     0.000000
   -0.000270     0.000000     0.010219
```

Dividing by ne²/mₑ = 0.2818, also in that unit, gives 1/m in 1/mₑ:

```
    0.03600     0.00000    -0.00096
    0.00000     0.08781     0.00000
   -0.00096     0.00000     0.03626
```

Its principal masses are 11 along [1 −1 2], 27 along [−1 0 0] and 28 along [0 −1 0]. The conductivity mass of grains side by side is their harmonic mean, 18.7 mₑ. The Fermi level lies 0.205 eV from the edge, inside the gap, where one parabolic band of free electrons would hold 9.20×10¹⁵ per cm³. The density-of-states mass is therefore (1.00×10¹⁷/9.20×10¹⁵)^(2/3) = 4.91 mₑ.

With four different tenths of the k-points left out of the fit, though never the two at the edges, the conductivity mass is 18.96, 18.76, 18.75 and 18.79. Its largest change, 0.22 mₑ, is taken as the error from the sampling.

For electrons at 300 K, BoltzTraP2 returned these densities and conductivities, with σ/τ in 10¹⁶ S/(m s):

| Fermi level into the band (eV) | Electrons per cm³ | xx | xy | xz | yy | yz | zz |
| --- | --- | --- | --- | --- | --- | --- | --- |
| −0.245 | 1.31×10¹⁶ | 0.0092 | 0.0000 | 0.0051 | 0.0004 | 0.0000 | 0.0091 |
| −0.225 | 2.84×10¹⁶ | 0.0199 | 0.0000 | 0.0110 | 0.0009 | 0.0000 | 0.0197 |
| −0.205 | 6.16×10¹⁶ | 0.0430 | 0.0000 | 0.0238 | 0.0020 | 0.0000 | 0.0427 |
| −0.185 | 1.33×10¹⁷ | 0.0933 | 0.0000 | 0.0517 | 0.0042 | 0.0000 | 0.0926 |
| −0.165 | 2.89×10¹⁷ | 0.2021 | 0.0000 | 0.1120 | 0.0092 | 0.0000 | 0.2006 |
| −0.145 | 6.26×10¹⁷ | 0.4378 | 0.0000 | 0.2426 | 0.0199 | 0.0000 | 0.4346 |
| −0.125 | 1.36×10¹⁸ | 0.9474 | 0.0000 | 0.5252 | 0.0429 | 0.0000 | 0.9403 |
| −0.105 | 2.93×10¹⁸ | 2.0458 | 0.0000 | 1.1355 | 0.0924 | 0.0000 | 2.0306 |
| −0.085 | 6.31×10¹⁸ | 4.3985 | 0.0000 | 2.4474 | 0.1975 | 0.0000 | 4.3656 |
| −0.065 | 1.35×10¹⁹ | 9.3706 | 0.0000 | 5.2414 | 0.4150 | −0.0001 | 9.3001 |
| −0.045 | 2.83×10¹⁹ | 19.5963 | 0.0000 | 11.0799 | 0.8440 | −0.0002 | 19.4468 |
| −0.025 | 5.79×10¹⁹ | 39.5624 | 0.0000 | 22.8488 | 1.6126 | −0.0003 | 39.2518 |

Between those rows, the 1.0×10¹⁷ electrons per cm³ of a net doping of 10¹⁷ have this σ/τ, in the same unit:

```
    0.069907     0.000000     0.038721
    0.000000     0.003176    -0.000001
    0.038721    -0.000001     0.069388
```

Dividing by ne²/mₑ = 0.2818, also in that unit, gives 1/m in 1/mₑ:

```
    0.24808     0.00000     0.13741
    0.00000     0.01127     0.00000
    0.13741     0.00000     0.24624
```

Its principal masses are 2.6 along [0 −1 0], 9.1 along [−1 0 0] and over 30 along [1 −1 2]. The conductivity mass of grains side by side is their harmonic mean, 5.93 mₑ. The Fermi level lies 0.192 eV from the edge, inside the gap, where one parabolic band of free electrons would hold 1.48×10¹⁶ per cm³. The density-of-states mass is therefore (1.00×10¹⁷/1.48×10¹⁶)^(2/3) = 3.57 mₑ.

With four different tenths of the k-points left out of the fit, though never the two at the edges, the conductivity mass is 5.979, 5.923, 5.924 and 5.931. Its largest change, 0.045 mₑ, is taken as the error from the sampling. BoltzTraP2's four fits and sums, for both carriers, took 17 s on 4 CPUs (Intel Xeon @ 2.80GHz).

Hotter carriers reach further from the edge, where a band is no longer a parabola and other valleys begin:

| Carriers | T (K) | Lightest | Middle | Heaviest | Conductivity mass | Density-of-states mass |
| --- | --- | --- | --- | --- | --- | --- |
| holes | 300 | 11.4 | 27.0 | 28.4 | 18.7 | 4.91 |
| holes | 600 | over 30 | over 30 | over 30 | over 30 | 5.29 |
| holes | 900 | over 30 | over 30 | over 30 | over 30 | 4.82 |
| electrons | 300 | 2.60 | 9.11 | over 30 | 5.93 | 3.57 |
| electrons | 600 | 2.98 | 18.7 | over 30 | 7.61 | 3.22 |
| electrons | 900 | 3.53 | 29.4 | over 30 | 9.37 | 2.84 |

#### The undoped crystal

A band holds carriers as N = 2(m kT/2πħ²)^(3/2) levels at its edge would, with m the density-of-states mass above. Heat then excites nᵢ = √(N_c N_v) exp(−E_g/2kT) of each kind. The gap is 1.265 eV, as these bands have it, and is kept at its value for atoms at rest.

| T (K) | N_c (per cm³) | N_v (per cm³) | E_g/2kT | nᵢ (per cm³) | Fermi level above the valence top (eV) |
| --- | --- | --- | --- | --- | --- |
| 300 | 1.70×10²⁰ | 2.73×10²⁰ | 24.46 | 5.12×10⁹ | 0.639 |
| 600 | 4.10×10²⁰ | 8.64×10²⁰ | 12.23 | 2.90×10¹⁵ | 0.652 |
| 900 | 6.24×10²⁰ | 1.38×10²¹ | 8.15 | 2.67×10¹⁷ | 0.663 |

#### Limits

A mass's error bar is its largest change when a tenth of the k-points is left out of the fit. That covers the sampling alone, and not the functional or the model. Along (0.00, 0.00, 1.00) the holes' mass is over 3, so their motion that way would be by hopping, and band transport's values along it aren't to be believed. U − J is 2.1 eV on Mn d, as fixed by matching HSE06's moment in this compound; 2.8 eV on Co d, as fixed by matching HSE06's moment in this compound; 3.3 eV on Cu d, as fixed by matching HSE06's moment in this compound. For S1278: The moments were started opposed, as in the lowest of the calculated orders that fit this cell, and the cell ended with 5.0 μB. That state is kept at every temperature. That parts the two spins' edges by 361 meV for holes and 703 meV for electrons. For S400: The moments were started parallel, which needn't be the lowest order, and the cell ended with 13.0 μB. That state is kept at every temperature. That parts the two spins' edges by 100 meV for holes and 622 meV for electrons. So these orderings differ in spin order too, which may cause some of the differences between their values. Once heat disorders the moments both spins would count alike, which can double a band's effective density of states and add up to (k/e) ln 2 to the size of its Seebeck coefficient. Any open shell's filling is the one in which the run settled, and wasn't compared with others. No Boltzmann mobility is given. Moments that heat has disordered would scatter the carriers and change their bands, which this calculation leaves out. Whether the crystal can be doped is a question for its defects.

## Thermoelectric transport

The bands are VASP's, in r²SCAN, with a Hubbard U where the polymorph has one.

### Thermoelectric transport in K8MnZn2Co2Cu2PtF24 (S400)

State S1278 stands for the polymorph. Values are also given for S400, which has no share of its own. The bands, and any rates of scattering, are those of the calculation of the carriers.

### Ordering S1278

#### From the bands alone

The Seebeck coefficient S is the mean entropy that a carrier takes with it, over its charge. It depends on how the time between collisions changes with energy, and not on its size, so with few carriers, all of one kind, the bands nearly settle it. Rigid bands are filled to each doping. Two simple models show how much it hangs on the scattering: one time for all carriers, and a rate in proportion to the density of states, as sound waves give. σ/τ is the conductivity for each second of that one time. A mean S is tr(σS)/tr σ, in which each direction counts by its conductivity, so off-diagonal terms can put it outside the three entries shown. The second model's rate can turn the sign of S, which is that model's doing and no prediction. Where heat excites about as many carriers as the doping gives, electrons and holes cancel in S, which then hangs on the gap and on the ratio of their times.

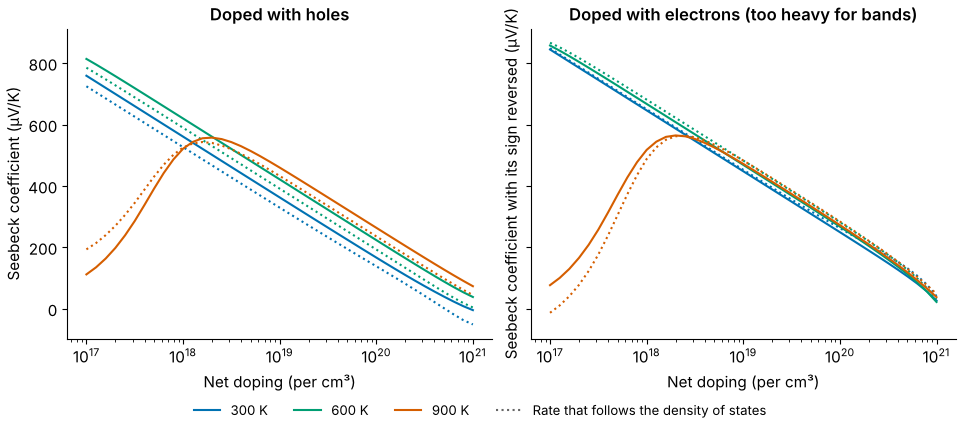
The Seebeck coefficient of state S1278 of K8MnZn2Co2Cu2PtF24 (S400) from its bands alone, for grains side by side. Solid lines give every carrier the same time between collisions, and dotted ones a rate of scattering in proportion to the density of states. Where the carriers are too heavy for bands, the values are only formal.

With holes, BoltzTraP2's sums give the following, with S in μV/K:

| T (K) | Net doping per cm³ | Fermi level into the band (eV) | S xx | S yy | S zz | Mean S | Mean S in the second model | σ/τ (S/(m s)) |
| --- | --- | --- | --- | --- | --- | --- | --- | --- |
| 300 | 10¹⁷ | −0.172 | +768 | +750 | +690 | +759 | +725 | 1.02×10¹⁵ |
| 300 | 3×10¹⁷ | −0.144 | +673 | +655 | +595 | +664 | +630 | 3.06×10¹⁵ |
| 300 | 10¹⁸ | −0.113 | +570 | +551 | +492 | +561 | +526 | 1.02×10¹⁶ |
| 300 | 3×10¹⁸ | −0.084 | +475 | +457 | +397 | +466 | +432 | 3.05×10¹⁶ |
| 300 | 10¹⁹ | −0.052 | +371 | +353 | +294 | +363 | +329 | 1.01×10¹⁷ |
| 300 | 3×10¹⁹ | −0.021 | +277 | +259 | +200 | +268 | +237 | 3.00×10¹⁷ |
| 300 | 10²⁰ | +0.018 | +175 | +157 | +104 | +166 | +138 | 9.46×10¹⁷ |
| 300 | 3×10²⁰ | +0.069 | +84 | +67 | +47 | +77 | +47 | 2.35×10¹⁸ |
| 300 | 10²¹ | +0.153 | −18 | +16 | +72 | −5 | −52 | 3.47×10¹⁸ |
| 600 | 10¹⁷ | −0.401 | +815 | +820 | +507 | +814 | +785 | 6.51×10¹⁴ |
| 600 | 3×10¹⁷ | −0.345 | +722 | +725 | +662 | +723 | +693 | 1.95×10¹⁵ |
| 600 | 10¹⁸ | −0.283 | +619 | +622 | +590 | +620 | +589 | 6.48×10¹⁵ |
| 600 | 3×10¹⁸ | −0.226 | +524 | +527 | +498 | +525 | +495 | 1.94×10¹⁶ |
| 600 | 10¹⁹ | −0.163 | +420 | +424 | +395 | +421 | +391 | 6.43×10¹⁶ |
| 600 | 3×10¹⁹ | −0.105 | +325 | +329 | +302 | +327 | +296 | 1.90×10¹⁷ |
| 600 | 10²⁰ | −0.037 | +220 | +228 | +205 | +223 | +193 | 5.97×10¹⁷ |
| 600 | 3×10²⁰ | +0.033 | +123 | +141 | +130 | +130 | +98 | 1.51×10¹⁸ |
| 600 | 10²¹ | +0.132 | +5 | +79 | +73 | +38 | +4 | 2.85×10¹⁸ |
| 900 | 10¹⁷ | −0.549 | +656 | +724 | −743 | +112 | +193 | 2.83×10¹⁵ |
| 900 | 3×10¹⁷ | −0.528 | +657 | +714 | −749 | +274 | +336 | 3.07×10¹⁵ |
| 900 | 10¹⁸ | −0.470 | +620 | +664 | −691 | +521 | +525 | 4.97×10¹⁵ |
| 900 | 3×10¹⁸ | −0.392 | +544 | +581 | −227 | +545 | +522 | 1.26×10¹⁶ |
| 900 | 10¹⁹ | −0.299 | +447 | +479 | +320 | +460 | +432 | 4.07×10¹⁶ |
| 900 | 3×10¹⁹ | −0.213 | +353 | +385 | +349 | +367 | +339 | 1.20×10¹⁷ |
| 900 | 10²⁰ | −0.117 | +248 | +284 | +264 | +264 | +236 | 3.83×10¹⁷ |
| 900 | 3×10²⁰ | −0.022 | +150 | +195 | +180 | +170 | +141 | 1.01×10¹⁸ |
| 900 | 10²¹ | +0.101 | +33 | +113 | +98 | +73 | +44 | 2.23×10¹⁸ |

With four different tenths of the k-points left out of the fit, the mean S at 300 K and 10¹⁹ holes per cm³ is +362.3, +361.3, +361.8 and +361.3.

With electrons, which are too heavy for band transport, so that these are formal values, BoltzTraP2's sums give the following, with S in μV/K:

| T (K) | Net doping per cm³ | Fermi level into the band (eV) | S xx | S yy | S zz | Mean S | Mean S in the second model | σ/τ (S/(m s)) |
| --- | --- | --- | --- | --- | --- | --- | --- | --- |
| 300 | 10¹⁷ | −0.198 | −777 | −766 | −850 | −845 | −848 | 5.51×10¹⁴ |
| 300 | 3×10¹⁷ | −0.169 | −682 | −671 | −755 | −750 | −754 | 1.65×10¹⁵ |
| 300 | 10¹⁸ | −0.138 | −578 | −568 | −651 | −646 | −650 | 5.51×10¹⁵ |
| 300 | 3×10¹⁸ | −0.110 | −484 | −473 | −557 | −551 | −556 | 1.65×10¹⁶ |
| 300 | 10¹⁹ | −0.078 | −380 | −369 | −453 | −448 | −453 | 5.50×10¹⁶ |
| 300 | 3×10¹⁹ | −0.049 | −285 | −273 | −358 | −353 | −360 | 1.64×10¹⁷ |
| 300 | 10²⁰ | −0.015 | −179 | −167 | −253 | −249 | −262 | 5.40×10¹⁷ |
| 300 | 3×10²⁰ | +0.023 | −79 | −63 | −155 | −153 | −176 | 1.56×10¹⁸ |
| 300 | 10²¹ | +0.105 | +31 | +62 | −18 | −26 | −41 | 4.47×10¹⁸ |
| 600 | 10¹⁷ | −0.436 | −710 | −636 | −865 | −858 | −867 | 4.65×10¹⁴ |
| 600 | 3×10¹⁷ | −0.380 | −705 | −686 | −771 | −770 | −784 | 1.39×10¹⁵ |
| 600 | 10¹⁸ | −0.318 | −613 | −600 | −667 | −667 | −681 | 4.62×10¹⁵ |
| 600 | 3×10¹⁸ | −0.261 | −519 | −507 | −573 | −573 | −587 | 1.39×10¹⁶ |
| 600 | 10¹⁹ | −0.198 | −415 | −403 | −469 | −469 | −483 | 4.61×10¹⁶ |
| 600 | 3×10¹⁹ | −0.140 | −319 | −307 | −373 | −373 | −387 | 1.38×10¹⁷ |
| 600 | 10²⁰ | −0.074 | −213 | −200 | −267 | −267 | −282 | 4.53×10¹⁷ |
| 600 | 3×10²⁰ | −0.006 | −111 | −96 | −164 | −165 | −180 | 1.30×10¹⁸ |
| 600 | 10²¹ | +0.110 | +23 | +43 | −16 | −22 | −31 | 3.22×10¹⁸ |
| 900 | 10¹⁷ | −0.575 | +640 | +726 | −729 | −76 | +14 | 2.80×10¹⁵ |
| 900 | 3×10¹⁷ | −0.554 | +599 | +713 | −711 | −246 | −164 | 2.99×10¹⁵ |
| 900 | 10¹⁸ | −0.496 | +311 | +540 | −656 | −517 | −488 | 4.71×10¹⁵ |
| 900 | 3×10¹⁸ | −0.418 | −251 | −49 | −574 | −555 | −560 | 1.18×10¹⁶ |
| 900 | 10¹⁹ | −0.325 | −399 | −359 | −473 | −472 | −483 | 3.83×10¹⁶ |
| 900 | 3×10¹⁹ | −0.239 | −332 | −318 | −377 | −378 | −390 | 1.14×10¹⁷ |
| 900 | 10²⁰ | −0.141 | −229 | −218 | −271 | −272 | −284 | 3.74×10¹⁷ |
| 900 | 3×10²⁰ | −0.043 | −127 | −116 | −169 | −170 | −182 | 1.06×10¹⁸ |
| 900 | 10²¹ | +0.110 | +8 | +12 | −35 | −38 | −48 | 2.52×10¹⁸ |

With four different tenths of the k-points left out of the fit, the mean S at 300 K and 10¹⁹ electrons per cm³ is −448.7, −449.3, −447.5 and −447.9.

### Ordering S400

#### From the bands alone

The Seebeck coefficient S is the mean entropy that a carrier takes with it, over its charge. It depends on how the time between collisions changes with energy, and not on its size, so with few carriers, all of one kind, the bands nearly settle it. Rigid bands are filled to each doping. Two simple models show how much it hangs on the scattering: one time for all carriers, and a rate in proportion to the density of states, as sound waves give. σ/τ is the conductivity for each second of that one time. A mean S is tr(σS)/tr σ, in which each direction counts by its conductivity, so off-diagonal terms can put it outside the three entries shown. The second model's rate can turn the sign of S, which is that model's doing and no prediction. Where heat excites about as many carriers as the doping gives, electrons and holes cancel in S, which then hangs on the gap and on the ratio of their times.

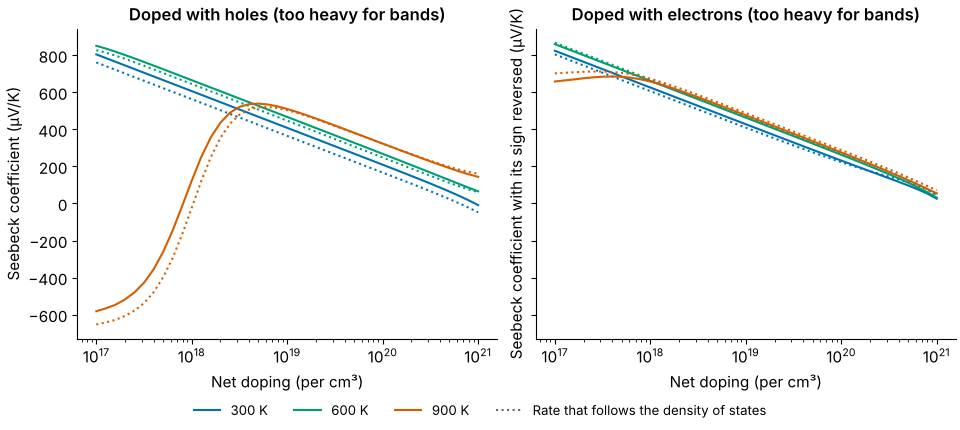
The Seebeck coefficient of state S400 of K8MnZn2Co2Cu2PtF24 from its bands alone, for grains side by side. Solid lines give every carrier the same time between collisions, and dotted ones a rate of scattering in proportion to the density of states. Where the carriers are too heavy for bands, the values are only formal.

With holes, which are too heavy for band transport, so that these are formal values, BoltzTraP2's sums give the following, with S in μV/K:

| T (K) | Net doping per cm³ | Fermi level into the band (eV) | S xx | S yy | S zz | Mean S | Mean S in the second model | σ/τ (S/(m s)) |
| --- | --- | --- | --- | --- | --- | --- | --- | --- |
| 300 | 10¹⁷ | −0.205 | +809 | +801 | +809 | +805 | +761 | 1.50×10¹⁴ |
| 300 | 3×10¹⁷ | −0.176 | +715 | +706 | +715 | +710 | +667 | 4.51×10¹⁴ |
| 300 | 10¹⁸ | −0.145 | +611 | +603 | +611 | +606 | +563 | 1.50×10¹⁵ |
| 300 | 3×10¹⁸ | −0.117 | +516 | +508 | +516 | +512 | +468 | 4.49×10¹⁵ |
| 300 | 10¹⁹ | −0.085 | +413 | +404 | +413 | +408 | +365 | 1.48×10¹⁶ |
| 300 | 3×10¹⁹ | −0.056 | +318 | +309 | +318 | +313 | +270 | 4.34×10¹⁶ |
| 300 | 10²⁰ | −0.024 | +214 | +205 | +214 | +209 | +167 | 1.32×10¹⁷ |
| 300 | 3×10²⁰ | +0.008 | +118 | +107 | +118 | +112 | +71 | 3.12×10¹⁷ |
| 300 | 10²¹ | +0.052 | −1 | −17 | −1 | −9 | −48 | 4.79×10¹⁷ |
| 600 | 10¹⁷ | −0.469 | +853 | +849 | +853 | +851 | +827 | 5.28×10¹³ |
| 600 | 3×10¹⁷ | −0.412 | +783 | +755 | +783 | +768 | +748 | 1.57×10¹⁴ |
| 600 | 10¹⁸ | −0.350 | +681 | +651 | +681 | +665 | +645 | 5.24×10¹⁴ |
| 600 | 3×10¹⁸ | −0.293 | +587 | +556 | +586 | +571 | +551 | 1.57×10¹⁵ |
| 600 | 10¹⁹ | −0.230 | +483 | +452 | +483 | +467 | +447 | 5.21×10¹⁵ |
| 600 | 3×10¹⁹ | −0.173 | +388 | +357 | +388 | +372 | +352 | 1.54×10¹⁶ |
| 600 | 10²⁰ | −0.110 | +285 | +252 | +284 | +268 | +248 | 4.90×10¹⁶ |
| 600 | 3×10²⁰ | −0.049 | +191 | +153 | +191 | +171 | +154 | 1.29×10¹⁷ |
| 600 | 10²¹ | +0.028 | +98 | +29 | +97 | +66 | +61 | 2.69×10¹⁷ |
| 900 | 10¹⁷ | −0.649 | −539 | +592 | −535 | −582 | −653 | 7.72×10¹⁴ |
| 900 | 3×10¹⁷ | −0.622 | −408 | +646 | −402 | −441 | −548 | 6.20×10¹⁴ |
| 900 | 10¹⁸ | −0.556 | +54 | +648 | +60 | +123 | −23 | 5.53×10¹⁴ |
| 900 | 3×10¹⁸ | −0.475 | +487 | +574 | +489 | +515 | +470 | 1.07×10¹⁵ |
| 900 | 10¹⁹ | −0.382 | +537 | +473 | +536 | +510 | +503 | 3.31×10¹⁵ |
| 900 | 3×10¹⁹ | −0.296 | +458 | +378 | +457 | +425 | +423 | 9.77×10¹⁵ |
| 900 | 10²⁰ | −0.201 | +358 | +273 | +357 | +323 | +323 | 3.16×10¹⁶ |
| 900 | 3×10²⁰ | −0.111 | +268 | +174 | +267 | +231 | +234 | 8.73×10¹⁶ |
| 900 | 10²¹ | +0.001 | +183 | +53 | +182 | +144 | +161 | 2.24×10¹⁷ |

With four different tenths of the k-points left out of the fit, the mean S at 300 K and 10¹⁹ holes per cm³ is +408.5, +407.9, +407.9 and +408.0.

With electrons, which are too heavy for band transport, so that these are formal values, BoltzTraP2's sums give the following, with S in μV/K:

| T (K) | Net doping per cm³ | Fermi level into the band (eV) | S xx | S yy | S zz | Mean S | Mean S in the second model | σ/τ (S/(m s)) |
| --- | --- | --- | --- | --- | --- | --- | --- | --- |
| 300 | 10¹⁷ | −0.192 | −807 | −749 | −806 | −824 | −805 | 4.75×10¹⁴ |
| 300 | 3×10¹⁷ | −0.164 | −712 | −655 | −711 | −730 | −710 | 1.42×10¹⁵ |
| 300 | 10¹⁸ | −0.133 | −608 | −551 | −608 | −626 | −606 | 4.75×10¹⁵ |
| 300 | 3×10¹⁸ | −0.104 | −514 | −456 | −513 | −531 | −512 | 1.42×10¹⁶ |
| 300 | 10¹⁹ | −0.073 | −410 | −352 | −409 | −428 | −409 | 4.73×10¹⁶ |
| 300 | 3×10¹⁹ | −0.043 | −315 | −258 | −314 | −334 | −318 | 1.41×10¹⁷ |
| 300 | 10²⁰ | −0.008 | −210 | −154 | −210 | −232 | −223 | 4.55×10¹⁷ |
| 300 | 3×10²⁰ | +0.031 | −111 | −58 | −111 | −140 | −148 | 1.27×10¹⁸ |
| 300 | 10²¹ | +0.111 | +30 | +48 | +31 | −25 | −43 | 3.35×10¹⁸ |
| 600 | 10¹⁷ | −0.430 | −836 | −785 | −836 | −860 | −868 | 3.71×10¹⁴ |
| 600 | 3×10¹⁷ | −0.373 | −742 | −701 | −741 | −765 | −773 | 1.11×10¹⁵ |
| 600 | 10¹⁸ | −0.311 | −638 | −598 | −638 | −662 | −670 | 3.70×10¹⁵ |
| 600 | 3×10¹⁸ | −0.254 | −543 | −503 | −543 | −567 | −575 | 1.11×10¹⁶ |
| 600 | 10¹⁹ | −0.191 | −440 | −399 | −439 | −463 | −471 | 3.69×10¹⁶ |
| 600 | 3×10¹⁹ | −0.134 | −344 | −304 | −344 | −368 | −377 | 1.10×10¹⁷ |
| 600 | 10²⁰ | −0.068 | −238 | −198 | −237 | −263 | −273 | 3.60×10¹⁷ |
| 600 | 3×10²⁰ | +0.001 | −135 | −98 | −135 | −163 | −176 | 1.02×10¹⁸ |
| 600 | 10²¹ | +0.114 | −6 | +27 | −6 | −32 | −49 | 2.47×10¹⁸ |
| 900 | 10¹⁷ | −0.587 | −621 | +471 | −619 | −658 | −702 | 1.04×10¹⁵ |
| 900 | 3×10¹⁷ | −0.560 | −653 | +287 | −652 | −683 | −712 | 1.42×10¹⁵ |
| 900 | 10¹⁸ | −0.494 | −638 | −242 | −637 | −658 | −673 | 3.23×10¹⁵ |
| 900 | 3×10¹⁸ | −0.413 | −560 | −467 | −559 | −578 | −590 | 9.09×10¹⁵ |
| 900 | 10¹⁹ | −0.320 | −458 | −418 | −458 | −476 | −488 | 3.00×10¹⁶ |
| 900 | 3×10¹⁹ | −0.234 | −363 | −328 | −363 | −381 | −393 | 8.94×10¹⁶ |
| 900 | 10²⁰ | −0.136 | −258 | −223 | −257 | −275 | −288 | 2.92×10¹⁷ |
| 900 | 3×10²⁰ | −0.038 | −159 | −123 | −158 | −176 | −189 | 8.21×10¹⁷ |
| 900 | 10²¹ | +0.110 | −56 | −8 | −57 | −55 | −71 | 2.02×10¹⁸ |

With four different tenths of the k-points left out of the fit, the mean S at 300 K and 10¹⁹ electrons per cm³ is −428.9, −427.6, −427.1 and −428.4.

#### Limits

The error bar on a Seebeck coefficient from the bands alone is its largest change when a tenth of the k-points is left out of the fit. That covers the sampling alone, and not the functional or the model. Along (0.00, 0.00, 1.00) the holes' mass is over 3, so their motion that way would be by hopping, and band transport's values along it aren't to be believed. U − J is 2.1 eV on Mn d, as fixed by matching HSE06's moment in this compound; 2.8 eV on Co d, as fixed by matching HSE06's moment in this compound; 3.3 eV on Cu d, as fixed by matching HSE06's moment in this compound. For S1278: The moments were started opposed, as in the lowest of the calculated orders that fit this cell, and the cell ended with 5.0 μB. That state is kept at every temperature. That parts the two spins' edges by 361 meV for holes and 703 meV for electrons. For S400: The moments were started parallel, which needn't be the lowest order, and the cell ended with 13.0 μB. That state is kept at every temperature. That parts the two spins' edges by 100 meV for holes and 622 meV for electrons. So these orderings differ in spin order too, which may cause some of the differences between their values. Once heat disorders the moments both spins would count alike, which can double a band's effective density of states and add up to (k/e) ln 2 to the size of its Seebeck coefficient. Any open shell's filling is the one in which the run settled, and wasn't compared with others. No power factor is given. Moments that heat has disordered would scatter the carriers and change their bands, which this calculation leaves out. The electrons are so heavy that they may hop, and the Seebeck coefficient of a band then doesn't apply. The bands are taken as rigid, and as they are at 0 K. Whether the crystal can be doped so far, or survives these temperatures, isn't decided here.
